# Simulated properties of Zn3Ag2As2O9, polymorph F2-2

The nominal charges in Zn3Ag2As2O9 are Zn +2, Ag +1, As +5 and O -2. A structure search gave the polymorphs and their orderings their names. “The learned potential” is the interatomic potential of that search. Our DFT code, like VASP, is a plane-wave DFT code. These logs supplement a report on the compound, whose other calculations supply the inputs that aren't derived here.

F2-2, an ordered state, as relaxed in r²SCAN+rVV10 with no U, in fractional coordinates:
P1; a 7.826, b 9.888, c 10.368, α 91.1, β 91.1, γ 91.3
Zn 0.399 0.587 0.768
Zn 0.209 0.261 0.069
Zn 0.178 0.264 0.424
Zn 0.696 0.736 0.930
Zn 0.665 0.747 0.577
Zn 0.293 0.770 0.072
Zn 0.268 0.772 0.412
Zn 0.814 0.244 0.914
Zn 0.797 0.249 0.566
Zn 0.222 0.042 0.246
Zn 0.277 0.536 0.248
Zn 0.748 0.498 0.745
Ag 0.093 0.188 0.739
Ag 0.906 0.359 0.259
Ag 0.601 0.841 0.247
Ag 0.452 0.248 0.745
Ag 0.641 0.174 0.227
Ag 0.162 0.829 0.766
Ag 0.836 0.644 0.278
Ag 0.734 0.952 0.740
As 0.539 0.462 0.467
As 0.570 0.461 0.037
As 0.447 0.028 0.948
As 0.439 0.035 0.507
As 0.947 0.971 0.479
As 0.942 0.974 0.048
As 0.069 0.532 0.971
As 0.058 0.549 0.553
O 0.216 0.623 0.646
O 0.236 0.639 0.928
O 0.695 0.356 0.420
O 0.728 0.349 0.065
O 0.281 0.142 0.551
O 0.302 0.033 0.827
O 0.781 0.861 0.447
O 0.801 0.983 0.166
O 0.632 0.622 0.079
O 0.582 0.625 0.431
O 0.054 0.378 0.548
O 0.115 0.371 0.929
O 0.992 0.130 0.990
O 0.917 0.135 0.441
O 0.414 0.868 0.545
O 0.487 0.865 0.989
O 0.352 0.417 0.390
O 0.396 0.416 0.120
O 0.633 0.098 0.897
O 0.615 0.095 0.587
O 0.112 0.924 0.384
O 0.132 0.917 0.108
O 0.889 0.578 0.896
O 0.867 0.600 0.605
O 0.448 0.042 0.343
O 0.386 0.119 0.080
O 0.889 0.865 0.925
O 0.994 0.963 0.638
O 0.091 0.616 0.404
O 0.058 0.548 0.135
O 0.525 0.449 0.876
O 0.518 0.445 0.628
O 0.610 0.694 0.754
O 0.350 0.723 0.244
O 0.817 0.308 0.742
O 0.139 0.226 0.244
Zn has 4 to 6 O at 1.90–2.35 Å (uncounted ones from 2.33); Ag has 4 to 7 O at 2.26–2.81 Å (uncounted ones from 2.77); As has 4 O at 1.67–1.74 Å; Ag–Ag contacts of 2.72–2.74 Å.
By those neighbours, the Zn polyhedra share corners, edges and faces with one another and form a three-dimensional network; the Ag polyhedra share corners and edges with one another and form chains; no two As share an anion. All the bonds between cations and anions together form a three-dimensional network.

A calculation below may use another cell or other axes, or relax the structure again.

## Charges and bonding of Zn3Ag2As2O9 in polymorph F2-2

It is one ordered structure, in space group P1.

Bader's analysis divides space at the surfaces across which the electron density has no gradient, so that each nucleus has a basin. The basins were found in the density of all electrons, rebuilt from the projector-augmented waves, with the weights of Yu and Trinkle in critic2. The smooth valence density was then added up in them, since a grid can't resolve the cusps at the nuclei.

The cell has 64 atoms, and these vectors in Å, which fix the axes x, y and z and all fractional coordinates: a₁ = (7.8261, 0.0165, -0.0136); a₂ = (-0.2386, 9.8849, 0.0091); a₃ = (-0.1722, -0.2143, 10.3642). The density is that of r²SCAN+rVV10 in VASP at 600 eV, on a 2×2×2 mesh of k-points, and is tabulated on a grid of 144×180×180 points.

```
       N       E                     dE             d eps       ncg     rms          rms(c)
DAV:   1    -0.655529390432E+03   -0.65553E+03   -0.15129E+01  9920   0.304E+01    0.384E+00
DAV:   2    -0.655368701062E+03    0.16069E+00   -0.20037E+00  9096   0.243E+01    0.176E+00
DAV:   3    -0.655377874556E+03   -0.91735E-02   -0.31044E-01 11000   0.649E+00    0.862E-01
DAV:   4    -0.655375014469E+03    0.28601E-02   -0.42945E-02  9496   0.416E+00    0.317E-01
DAV:   5    -0.655374784173E+03    0.23030E-03   -0.13941E-02 10032   0.136E+00    0.773E-02
DAV:   6    -0.655375414288E+03   -0.63012E-03   -0.59311E-03  7672   0.836E-01    0.570E-02
DAV:   7    -0.655375371285E+03    0.43003E-04   -0.12270E-03  7600   0.676E-01    0.208E-02
DAV:   8    -0.655375350941E+03    0.20344E-04   -0.31717E-04  7864   0.114E-01    0.159E-02
DAV:   9    -0.655375325161E+03    0.25780E-04   -0.37661E-05  4856   0.116E-01    0.713E-03
DAV:  10    -0.655375305704E+03    0.19457E-04   -0.78343E-06  4280   0.552E-02    0.270E-03
DAV:  11    -0.655375299392E+03    0.63121E-05   -0.67044E-06  4104   0.313E-02
   1 F= -.65537530E+03 E0= -.65537530E+03  d E =-.780593E-50
```

This is critic2's table, with the atoms in order of atomic number. Volumes are in bohr³, each of 0.14818 Å³. The last column has the valence electrons in each basin, and the columns cp, ncp and mult, which label the sites, aren't used. Nor are Pop and Lap, the sums of the whole density and its Laplacian, which the cusps spoil.

```
* Integrated atomic properties
# Integrable properties 1 to 4
# Id   cp   ncp   Name  Z   mult     Volume            Pop             Lap          electrons
  1    1    1      O    8   --   9.71061858E+01  9.26459300E+00 -3.73300128E-02  7.23558979E+00
  2    2    2      O    8   --   8.77726160E+01  9.31059856E+00  3.85049902E-02  7.22935382E+00
  3    3    3      O    8   --   9.17344019E+01  9.20263130E+00 -1.50254572E-01  7.20940184E+00
  4    4    4      O    8   --   8.77575098E+01  9.21189200E+00 -3.70816643E-02  7.21030730E+00
  5    5    5      O    8   --   8.62773587E+01  9.19055296E+00 -1.67705370E-02  7.21067907E+00
  6    6    6      O    8   --   9.32096182E+01  9.17628427E+00  2.29028288E-02  7.17645380E+00
  7    7    7      O    8   --   8.92543877E+01  9.17945041E+00  5.37279685E-02  7.19951636E+00
  8    8    8      O    8   --   9.83905124E+01  9.19932080E+00  1.34381818E-02  7.18546226E+00
  9    9    9      O    8   --   9.08451391E+01  9.23186044E+00 -3.43550383E-01  7.20103778E+00
  10   10   10     O    8   --   8.89609360E+01  9.18214325E+00 -2.36597732E-01  7.21189338E+00
  11   11   11     O    8   --   9.14317691E+01  9.21234459E+00  9.47793983E-02  7.22460975E+00
  12   12   12     O    8   --   9.51796780E+01  9.19951221E+00 -2.60013418E-03  7.21379311E+00
  13   13   13     O    8   --   8.79257757E+01  9.21484914E+00 -1.88462234E-01  7.22806599E+00
  14   14   14     O    8   --   8.72971049E+01  9.20091197E+00 -7.98596659E-02  7.21820638E+00
  15   15   15     O    8   --   9.41786229E+01  9.19864757E+00 -5.34169163E-02  7.20547854E+00
  16   16   16     O    8   --   8.89659203E+01  9.25986625E+00 -5.23487596E-02  7.23995907E+00
  17   17   17     O    8   --   9.06971228E+01  9.24318096E+00 -6.99412871E-03  7.24507798E+00
  18   18   18     O    8   --   9.19047543E+01  9.25357475E+00  3.54523237E-02  7.24351362E+00
  19   19   19     O    8   --   8.43979236E+01  9.22086049E+00  1.61411869E-01  7.24499159E+00
  20   20   20     O    8   --   8.54828605E+01  9.20090365E+00 -5.50504930E-02  7.22377268E+00
  21   21   21     O    8   --   8.89657699E+01  9.25851656E+00 -2.61303532E-02  7.25440266E+00
  22   22   22     O    8   --   9.15943802E+01  9.25317665E+00  3.11552065E-03  7.25471945E+00
  23   23   23     O    8   --   9.31758482E+01  9.26404171E+00  1.07799446E-01  7.24034031E+00
  24   24   24     O    8   --   9.40446414E+01  9.32189193E+00  6.17304339E-02  7.25087489E+00
  25   25   25     O    8   --   8.62596726E+01  9.19486805E+00 -3.48144075E-02  7.21879565E+00
  26   26   26     O    8   --   8.67648441E+01  9.19802299E+00 -1.12977154E-03  7.22873625E+00
  27   27   27     O    8   --   9.22883752E+01  9.19166117E+00 -4.69037715E-02  7.21059226E+00
  28   28   28     O    8   --   8.89127299E+01  9.18318477E+00  2.87746826E-01  7.18935329E+00
  29   29   29     O    8   --   8.60115005E+01  9.23593324E+00 -5.32492046E-02  7.22238515E+00
  30   30   30     O    8   --   9.04007698E+01  9.19059013E+00  7.59574180E-02  7.21504504E+00
  31   31   31     O    8   --   8.35295896E+01  9.22192582E+00  6.81804903E-01  7.23496368E+00
  32   32   32     O    8   --   8.49388119E+01  9.24395203E+00  2.77919556E-01  7.23837417E+00
  33   33   33     O    8   --   8.65346922E+01  9.24217895E+00 -1.72773190E-01  7.22710946E+00
  34   34   34     O    8   --   8.27264592E+01  9.22490731E+00 -1.12730425E-01  7.21415032E+00
  35   35   35     O    8   --   8.39006405E+01  9.20120456E+00  9.13982299E-01  7.22304498E+00
  36   36   36     O    8   --   8.53789976E+01  9.25281133E+00  3.79917607E-02  7.21901234E+00
  37   37   37     Zn   30  --   6.97349294E+01  2.76020039E+01  1.09528489E-02  1.06358649E+01
  38   38   38     Zn   30  --   6.66020191E+01  2.84765831E+01  8.93392717E-02  1.06407737E+01
  39   39   39     Zn   30  --   6.42022419E+01  2.73838098E+01 -7.22719615E-02  1.06558243E+01
  40   40   40     Zn   30  --   6.59360994E+01  2.75358554E+01  3.17223802E-02  1.06428347E+01
  41   41   41     Zn   30  --   6.52682619E+01  2.79376243E+01  9.55169508E-02  1.06595181E+01
  42   42   42     Zn   30  --   6.85105862E+01  2.83372266E+01  8.96429479E-02  1.06728671E+01
  43   43   43     Zn   30  --   6.93956239E+01  2.82417125E+01  1.06774875E-01  1.06630626E+01
  44   44   44     Zn   30  --   6.53977397E+01  2.79458628E+01 -2.57459149E-02  1.06555229E+01
  45   45   45     Zn   30  --   6.39668134E+01  3.07366577E+01 -8.63192893E-01  1.06508446E+01
  46   46   46     Zn   30  --   6.45934507E+01  2.78141712E+01  6.96892816E-03  1.06557998E+01
  47   47   47     Zn   30  --   6.52956776E+01  2.77012560E+01  3.48270147E-02  1.06485855E+01
  48   48   48     Zn   30  --   6.06641884E+01  2.78300165E+01 -4.03572642E-02  1.06380101E+01
  49   49   49     As   33  --   5.24446464E+01  2.96092020E+01 -1.07310332E-01  1.22037720E+01
  50   50   50     As   33  --   5.23083660E+01  3.09677846E+01 -4.85496401E-01  1.22078291E+01
  51   51   51     As   33  --   5.10424281E+01  2.91864034E+01  1.29317531E-01  1.22173644E+01
  52   52   52     As   33  --   5.17497090E+01  2.92767500E+01  6.34483710E-02  1.22181283E+01
  53   53   53     As   33  --   5.13434536E+01  2.94406316E+01 -1.77278178E-01  1.22003331E+01
  54   54   54     As   33  --   5.22224372E+01  2.89296489E+01  1.33296777E-02  1.22016662E+01
  55   55   55     As   33  --   5.30358485E+01  3.05739526E+01  6.62597285E-02  1.22187444E+01
  56   56   56     As   33  --   5.30882768E+01  2.91809339E+01 -8.48221421E-02  1.21922597E+01
  57   57   57     Ag   47  --   1.20436518E+02  4.53308688E+01  2.61250342E-01  1.82982695E+01
  58   58   58     Ag   47  --   1.19566590E+02  4.47096611E+01 -2.36681851E-01  1.83528967E+01
  59   59   59     Ag   47  --   1.14630577E+02  4.46511106E+01 -1.30210738E-02  1.82937582E+01
  60   60   60     Ag   47  --   1.22019856E+02  4.51519867E+01 -3.42176464E-01  1.83234214E+01
  61   61   61     Ag   47  --   1.26559746E+02  4.50378349E+01 -8.82576773E-02  1.82909077E+01
  62   62   62     Ag   47  --   1.33664690E+02  4.54048215E+01 -8.72564732E-02  1.82818724E+01
  63   63   63     Ag   47  --   1.33450637E+02  4.68868873E+01  5.38510145E-01  1.83294788E+01
  64   64   64     Ag   47  --   1.19574450E+02  4.50072191E+01 -7.42097516E-02  1.83507261E+01
------------------------------------------------------------------------------------------------
  Sum                            5.41090378E+03  1.26892132E+03 -1.42442724E-11  6.32000000E+02
```

critic2 took 19.0 s, reading the grids included, with 16 threads (Intel(R) Xeon(R) Processor @ 2.80GHz).

The basins hold 632.000 of the cell's 632 valence electrons, and fill 801.81 of its 801.81 Å³. An atom's charge is the valence count that the calculation gives it, less the electrons N in its basin. Its radius is that of a sphere of the basin's volume.

| Site | Atoms | Fractional position | Valence | N | Charge (e) | Volume (Å³) | Radius (Å) |
| --- | --- | --- | --- | --- | --- | --- | --- |
| Zn1 | 1 | 0.399 0.587 0.768 | 12 | 10.636 | +1.364 | 10.33 | 1.35 |
| Zn2 | 1 | 0.209 0.261 0.069 | 12 | 10.641 | +1.359 | 9.87 | 1.33 |
| Zn3 | 1 | 0.178 0.264 0.424 | 12 | 10.656 | +1.344 | 9.51 | 1.31 |
| Zn4 | 1 | 0.696 0.736 0.930 | 12 | 10.643 | +1.357 | 9.77 | 1.33 |
| Zn5 | 1 | 0.665 0.747 0.577 | 12 | 10.659 | +1.341 | 9.67 | 1.32 |
| Zn6 | 1 | 0.293 0.770 0.072 | 12 | 10.673 | +1.327 | 10.15 | 1.34 |
| Zn7 | 1 | 0.268 0.772 0.412 | 12 | 10.663 | +1.337 | 10.28 | 1.35 |
| Zn8 | 1 | 0.814 0.244 0.914 | 12 | 10.655 | +1.345 | 9.69 | 1.32 |
| Zn9 | 1 | 0.797 0.249 0.566 | 12 | 10.651 | +1.349 | 9.48 | 1.31 |
| Zn10 | 1 | 0.222 0.042 0.246 | 12 | 10.656 | +1.344 | 9.57 | 1.32 |
| Zn11 | 1 | 0.277 0.536 0.248 | 12 | 10.649 | +1.351 | 9.68 | 1.32 |
| Zn12 | 1 | 0.748 0.498 0.745 | 12 | 10.638 | +1.362 | 8.99 | 1.29 |
| Ag1 | 1 | 0.093 0.188 0.739 | 19 | 18.298 | +0.702 | 17.85 | 1.62 |
| Ag2 | 1 | 0.906 0.359 0.259 | 19 | 18.353 | +0.647 | 17.72 | 1.62 |
| Ag3 | 1 | 0.601 0.841 0.247 | 19 | 18.294 | +0.706 | 16.99 | 1.59 |
| Ag4 | 1 | 0.452 0.248 0.745 | 19 | 18.323 | +0.677 | 18.08 | 1.63 |
| Ag5 | 1 | 0.641 0.174 0.227 | 19 | 18.291 | +0.709 | 18.75 | 1.65 |
| Ag6 | 1 | 0.162 0.829 0.766 | 19 | 18.282 | +0.718 | 19.81 | 1.68 |
| Ag7 | 1 | 0.836 0.644 0.278 | 19 | 18.329 | +0.671 | 19.78 | 1.68 |
| Ag8 | 1 | 0.734 0.952 0.740 | 19 | 18.351 | +0.649 | 17.72 | 1.62 |
| As1 | 1 | 0.539 0.462 0.467 | 15 | 12.204 | +2.796 | 7.77 | 1.23 |
| As2 | 1 | 0.570 0.461 0.037 | 15 | 12.208 | +2.792 | 7.75 | 1.23 |
| As3 | 1 | 0.447 0.028 0.948 | 15 | 12.217 | +2.783 | 7.56 | 1.22 |
| As4 | 1 | 0.439 0.035 0.507 | 15 | 12.218 | +2.782 | 7.67 | 1.22 |
| As5 | 1 | 0.947 0.971 0.479 | 15 | 12.200 | +2.800 | 7.61 | 1.22 |
| As6 | 1 | 0.942 0.974 0.048 | 15 | 12.202 | +2.798 | 7.74 | 1.23 |
| As7 | 1 | 0.069 0.532 0.971 | 15 | 12.219 | +2.781 | 7.86 | 1.23 |
| As8 | 1 | 0.058 0.549 0.553 | 15 | 12.192 | +2.808 | 7.87 | 1.23 |
| O1 | 1 | 0.216 0.623 0.646 | 6 | 7.236 | -1.236 | 14.39 | 1.51 |
| O2 | 1 | 0.236 0.639 0.928 | 6 | 7.229 | -1.229 | 13.01 | 1.46 |
| O3 | 1 | 0.695 0.356 0.420 | 6 | 7.209 | -1.209 | 13.59 | 1.48 |
| O4 | 1 | 0.728 0.349 0.065 | 6 | 7.210 | -1.210 | 13.00 | 1.46 |
| O5 | 1 | 0.281 0.142 0.551 | 6 | 7.211 | -1.211 | 12.78 | 1.45 |
| O6 | 1 | 0.301 0.033 0.827 | 6 | 7.176 | -1.176 | 13.81 | 1.49 |
| O7 | 1 | 0.781 0.861 0.447 | 6 | 7.199 | -1.199 | 13.23 | 1.47 |
| O8 | 1 | 0.801 0.983 0.166 | 6 | 7.186 | -1.186 | 14.58 | 1.52 |
| O9 | 1 | 0.632 0.622 0.079 | 6 | 7.201 | -1.201 | 13.46 | 1.48 |
| O10 | 1 | 0.582 0.625 0.431 | 6 | 7.212 | -1.212 | 13.18 | 1.47 |
| O11 | 1 | 0.054 0.378 0.548 | 6 | 7.225 | -1.225 | 13.55 | 1.48 |
| O12 | 1 | 0.115 0.371 0.929 | 6 | 7.214 | -1.214 | 14.10 | 1.50 |
| O13 | 1 | 0.992 0.130 0.990 | 6 | 7.228 | -1.228 | 13.03 | 1.46 |
| O14 | 1 | 0.917 0.135 0.441 | 6 | 7.218 | -1.218 | 12.94 | 1.46 |
| O15 | 1 | 0.414 0.868 0.545 | 6 | 7.205 | -1.205 | 13.96 | 1.49 |
| O16 | 1 | 0.487 0.865 0.989 | 6 | 7.240 | -1.240 | 13.18 | 1.47 |
| O17 | 1 | 0.352 0.417 0.390 | 6 | 7.245 | -1.245 | 13.44 | 1.47 |
| O18 | 1 | 0.396 0.416 0.120 | 6 | 7.244 | -1.244 | 13.62 | 1.48 |
| O19 | 1 | 0.633 0.098 0.897 | 6 | 7.245 | -1.245 | 12.51 | 1.44 |
| O20 | 1 | 0.615 0.095 0.587 | 6 | 7.224 | -1.224 | 12.67 | 1.45 |
| O21 | 1 | 0.112 0.924 0.384 | 6 | 7.254 | -1.254 | 13.18 | 1.47 |
| O22 | 1 | 0.132 0.917 0.108 | 6 | 7.255 | -1.255 | 13.57 | 1.48 |
| O23 | 1 | 0.889 0.578 0.896 | 6 | 7.240 | -1.240 | 13.81 | 1.49 |
| O24 | 1 | 0.867 0.600 0.605 | 6 | 7.251 | -1.251 | 13.94 | 1.49 |
| O25 | 1 | 0.448 0.042 0.343 | 6 | 7.219 | -1.219 | 12.78 | 1.45 |
| O26 | 1 | 0.386 0.119 0.080 | 6 | 7.229 | -1.229 | 12.86 | 1.45 |
| O27 | 1 | 0.889 0.865 0.925 | 6 | 7.211 | -1.211 | 13.68 | 1.48 |
| O28 | 1 | 0.994 0.963 0.638 | 6 | 7.189 | -1.189 | 13.18 | 1.47 |
| O29 | 1 | 0.091 0.616 0.404 | 6 | 7.222 | -1.222 | 12.75 | 1.45 |
| O30 | 1 | 0.058 0.548 0.135 | 6 | 7.215 | -1.215 | 13.40 | 1.47 |
| O31 | 1 | 0.525 0.449 0.876 | 6 | 7.235 | -1.235 | 12.38 | 1.44 |
| O32 | 1 | 0.518 0.445 0.628 | 6 | 7.238 | -1.238 | 12.59 | 1.44 |
| O33 | 1 | 0.610 0.694 0.754 | 6 | 7.227 | -1.227 | 12.82 | 1.45 |
| O34 | 1 | 0.350 0.723 0.244 | 6 | 7.214 | -1.214 | 12.26 | 1.43 |
| O35 | 1 | 0.817 0.308 0.742 | 6 | 7.223 | -1.223 | 12.43 | 1.44 |
| O36 | 1 | 0.139 0.226 0.244 | 6 | 7.219 | -1.219 | 12.65 | 1.45 |

For an error bar the charges were found again in r²SCAN with lighter settings: 500 eV, a 1×1×1 mesh, a grid of 108×144×144 points and no rVV10.

```
* Integrated atomic properties
# Integrable properties 1 to 4
# Id   cp   ncp   Name  Z   mult     Volume            Pop             Lap          electrons
  1    1    1      O    8   --   9.71360833E+01  9.22279021E+00 -6.45098605E-02  7.23737548E+00
  2    2    2      O    8   --   8.78066445E+01  9.19530697E+00 -2.68825190E-01  7.23157708E+00
  3    3    3      O    8   --   9.18190241E+01  9.18420506E+00  3.34577661E-02  7.21274266E+00
  4    4    4      O    8   --   8.78497717E+01  9.15574719E+00 -2.94837627E-02  7.21331655E+00
  5    5    5      O    8   --   8.61667898E+01  9.15111827E+00 -2.46083491E-01  7.21216850E+00
  6    6    6      O    8   --   9.32220729E+01  9.15639872E+00 -1.31739745E-01  7.17861094E+00
  7    7    7      O    8   --   8.92721269E+01  9.17922357E+00 -1.23499229E-01  7.20147317E+00
  8    8    8      O    8   --   9.83806195E+01  9.13762166E+00 -2.92972747E-01  7.18831584E+00
  9    9    9      O    8   --   9.09973844E+01  9.14040904E+00 -1.33068551E-01  7.20358297E+00
  10   10   10     O    8   --   8.89791189E+01  9.35998983E+00 -1.65503610E-02  7.21428316E+00
  11   11   11     O    8   --   9.16581613E+01  9.21724844E+00 -6.27713568E-01  7.22741830E+00
  12   12   12     O    8   --   9.52239962E+01  9.15864921E+00 -2.85805176E-02  7.21487102E+00
  13   13   13     O    8   --   8.79808918E+01  9.21286030E+00  3.69103356E-02  7.22915752E+00
  14   14   14     O    8   --   8.74617079E+01  9.17689298E+00  1.82547092E-01  7.22078720E+00
  15   15   15     O    8   --   9.42932372E+01  9.16893810E+00  3.99415107E-01  7.20835934E+00
  16   16   16     O    8   --   8.90463309E+01  9.17093301E+00  1.17496026E-01  7.24207705E+00
  17   17   17     O    8   --   9.04511894E+01  9.34225192E+00 -1.76794949E-01  7.24488605E+00
  18   18   18     O    8   --   9.17417043E+01  9.22519268E+00  2.49919412E-02  7.24360603E+00
  19   19   19     O    8   --   8.42174544E+01  9.25412205E+00 -1.44715983E-01  7.24565220E+00
  20   20   20     O    8   --   8.52303684E+01  9.15956711E+00  2.58098018E-02  7.22470970E+00
  21   21   21     O    8   --   8.87741747E+01  9.29710546E+00  3.84643788E-01  7.25525874E+00
  22   22   22     O    8   --   9.12691852E+01  9.24193029E+00 -2.11317275E-03  7.25340131E+00
  23   23   23     O    8   --   9.29397555E+01  9.34568920E+00 -4.46991099E-03  7.23981159E+00
  24   24   24     O    8   --   9.37048346E+01  9.20851938E+00 -2.36845203E-02  7.24963870E+00
  25   25   25     O    8   --   8.63298668E+01  9.18506099E+00 -7.79636387E-01  7.22148960E+00
  26   26   26     O    8   --   8.66598542E+01  9.19716325E+00  1.96540213E-02  7.23056095E+00
  27   27   27     O    8   --   9.22500649E+01  9.19845680E+00  2.88188606E-01  7.21253140E+00
  28   28   28     O    8   --   8.89743806E+01  9.17377981E+00 -9.84782942E-01  7.19337201E+00
  29   29   29     O    8   --   8.61213014E+01  9.25676323E+00 -5.89860123E-02  7.22744258E+00
  30   30   30     O    8   --   9.04248679E+01  9.18912727E+00 -1.92187891E-01  7.21748885E+00
  31   31   31     O    8   --   8.37827126E+01  9.22661600E+00 -1.57428510E-01  7.24011158E+00
  32   32   32     O    8   --   8.51574277E+01  9.23873495E+00 -2.85201638E-01  7.24327985E+00
  33   33   33     O    8   --   8.67294947E+01  9.23837882E+00  6.78729784E-01  7.23074530E+00
  34   34   34     O    8   --   8.27929734E+01  9.27120581E+00  3.04826569E-01  7.21529161E+00
  35   35   35     O    8   --   8.39001189E+01  9.25683416E+00 -3.79038183E-03  7.22097920E+00
  36   36   36     O    8   --   8.55780386E+01  9.25228782E+00 -1.32775635E+00  7.22123357E+00
  37   37   37     Zn   30  --   6.93231384E+01  2.72343713E+01  7.83705067E-03  1.06281347E+01
  38   38   38     Zn   30  --   6.66342810E+01  2.73390590E+01  3.64070752E-01  1.06377041E+01
  39   39   39     Zn   30  --   6.42118907E+01  3.30643906E+01  9.77611175E-01  1.06525480E+01
  40   40   40     Zn   30  --   6.59675388E+01  3.41961529E+01 -6.98253217E-01  1.06394680E+01
  41   41   41     Zn   30  --   6.53713223E+01  2.79681237E+01  5.92450426E-02  1.06550832E+01
  42   42   42     Zn   30  --   6.85937958E+01  2.73580889E+01  2.10938936E-01  1.06701378E+01
  43   43   43     Zn   30  --   6.93127794E+01  2.84837966E+01  1.91907602E-01  1.06582036E+01
  44   44   44     Zn   30  --   6.53235555E+01  2.80791048E+01 -5.98271132E-03  1.06518753E+01
  45   45   45     Zn   30  --   6.39661897E+01  2.77372325E+01  4.51711820E-02  1.06469589E+01
  46   46   46     Zn   30  --   6.46319911E+01  2.79832706E+01  1.37822970E-02  1.06513248E+01
  47   47   47     Zn   30  --   6.54029113E+01  2.95930148E+01 -4.52407287E-01  1.06443619E+01
  48   48   48     Zn   30  --   6.07281401E+01  2.74279067E+01 -4.19068042E-02  1.06340910E+01
  49   49   49     As   33  --   5.24773630E+01  2.89374501E+01  3.99572359E-01  1.22070568E+01
  50   50   50     As   33  --   5.23635133E+01  2.86417373E+01  2.16457087E-01  1.22109317E+01
  51   51   51     As   33  --   5.11913863E+01  2.88504780E+01 -1.79856287E-01  1.22223005E+01
  52   52   52     As   33  --   5.18395388E+01  2.98159499E+01  3.63365471E-01  1.22223679E+01
  53   53   53     As   33  --   5.14081066E+01  3.04165876E+01  9.07381948E-01  1.22043849E+01
  54   54   54     As   33  --   5.22496044E+01  2.99288640E+01  1.77774136E-01  1.22052320E+01
  55   55   55     As   33  --   5.30480257E+01  2.87064512E+01  2.62830209E-01  1.22211596E+01
  56   56   56     As   33  --   5.30973931E+01  2.94079136E+01  5.40216484E-01  1.21937687E+01
  57   57   57     Ag   47  --   1.20572217E+02  4.54453594E+01  7.90706091E-02  1.83004749E+01
  58   58   58     Ag   47  --   1.19281688E+02  4.47931219E+01  1.33861331E-01  1.83445758E+01
  59   59   59     Ag   47  --   1.14686143E+02  4.49626671E+01 -2.02149929E-01  1.82862710E+01
  60   60   60     Ag   47  --   1.21985183E+02  4.47163552E+01 -1.84758764E-01  1.83174857E+01
  61   61   61     Ag   47  --   1.26376447E+02  4.49039917E+01  4.21834089E-01  1.82841458E+01
  62   62   62     Ag   47  --   1.33602297E+02  4.42318478E+01 -1.03222082E-01  1.82769398E+01
  63   63   63     Ag   47  --   1.33300886E+02  4.56317774E+01 -1.33370802E-01  1.83212625E+01
  64   64   64     Ag   47  --   1.19632728E+02  4.45504252E+01  2.36884956E-01  1.83441473E+01
------------------------------------------------------------------------------------------------
  Sum                            5.41090378E+03  1.27215261E+03 -8.64724958E-13  6.32000004E+02
```

critic2 took 10.0 s, reading the grids included, with 16 threads (AMD EPYC).

Then they were found with those settings in the hybrid HSE06.

```
       N       E                     dE             d eps       ncg     rms          rms(c)
DAV:   1    -0.380810645914E+03   -0.38081E+03   -0.11339E+01  1136   0.558E+01    0.592E+00
DAV:   2    -0.381175591001E+03   -0.36495E+00   -0.34344E+00  1088   0.770E+00    0.451E+00
DAV:   3    -0.381171409979E+03    0.41810E-02   -0.18990E-01  1232   0.366E+00    0.330E+00
DAV:   4    -0.381159800548E+03    0.11609E-01   -0.44082E-02   992   0.218E+00    0.237E+00
DAV:   5    -0.381154478500E+03    0.53220E-02   -0.88005E-03   608   0.880E-01    0.173E+00
DAV:   6    -0.381151726419E+03    0.27521E-02   -0.71251E-03   640   0.380E-01    0.127E+00
DAV:   7    -0.381149988128E+03    0.17383E-02   -0.14110E-03   432   0.234E-01    0.925E-01
DAV:   8    -0.381148968126E+03    0.10200E-02   -0.80919E-04   384   0.201E-01    0.672E-01
DAV:   9    -0.381148452858E+03    0.51527E-03   -0.99732E-04   384   0.176E-01    0.480E-01
DAV:  10    -0.381148191630E+03    0.26123E-03   -0.69170E-04   384   0.229E-01    0.342E-01
DAV:  11    -0.381148078903E+03    0.11273E-03   -0.66932E-04   384   0.162E-01    0.238E-01
DAV:  12    -0.381148040605E+03    0.38298E-04   -0.52455E-04   384   0.202E-01    0.166E-01
DAV:  13    -0.381148028484E+03    0.12121E-04   -0.36896E-04   384   0.157E-01    0.112E-01
DAV:  14    -0.381148038252E+03   -0.97679E-05   -0.32928E-04   384   0.141E-01
   1 F= -.38114804E+03 E0= -.38114804E+03  d E =-.844320E-29
```

```
* Integrated atomic properties
# Integrable properties 1 to 4
# Id   cp   ncp   Name  Z   mult     Volume            Pop             Lap          electrons
  1    1    1      O    8   --   9.79792438E+01  9.24175814E+00 -7.01720592E-02  7.25690682E+00
  2    2    2      O    8   --   8.85174344E+01  9.21389227E+00 -2.81708140E-01  7.25051541E+00
  3    3    3      O    8   --   9.26097152E+01  9.20387155E+00  5.43870660E-02  7.23273060E+00
  4    4    4      O    8   --   8.85277578E+01  9.17421616E+00 -3.23116508E-02  7.23212061E+00
  5    5    5      O    8   --   8.67832412E+01  9.17017458E+00 -2.15067016E-01  7.23139243E+00
  6    6    6      O    8   --   9.39761514E+01  9.17819439E+00 -1.30492175E-01  7.20066114E+00
  7    7    7      O    8   --   8.99490490E+01  9.19999220E+00 -1.27620393E-01  7.22239565E+00
  8    8    8      O    8   --   9.92036014E+01  9.15851722E+00 -3.12142367E-01  7.20949474E+00
  9    9    9      O    8   --   9.18318098E+01  9.16141640E+00 -1.54311803E-01  7.22491398E+00
  10   10   10     O    8   --   8.97787393E+01  9.38037704E+00 -3.87820677E-02  7.23506069E+00
  11   11   11     O    8   --   9.24879940E+01  9.23768379E+00 -6.71681968E-01  7.24821454E+00
  12   12   12     O    8   --   9.62305207E+01  9.17983208E+00 -3.46020173E-02  7.23644968E+00
  13   13   13     O    8   --   8.86865006E+01  9.23294672E+00  4.75995470E-02  7.24942764E+00
  14   14   14     O    8   --   8.81664421E+01  9.19757827E+00  1.68590726E-01  7.24152480E+00
  15   15   15     O    8   --   9.51691083E+01  9.19020949E+00  3.75027712E-01  7.22977677E+00
  16   16   16     O    8   --   8.97878868E+01  9.19001154E+00  1.00875933E-01  7.26136225E+00
  17   17   17     O    8   --   9.11024216E+01  9.35892189E+00 -1.82245181E-01  7.26206468E+00
  18   18   18     O    8   --   9.24318343E+01  9.24279551E+00  2.98279976E-02  7.26169526E+00
  19   19   19     O    8   --   8.48193070E+01  9.27288698E+00 -1.55580990E-01  7.26465153E+00
  20   20   20     O    8   --   8.58301967E+01  9.17880750E+00  3.10017467E-02  7.24409743E+00
  21   21   21     O    8   --   8.93528300E+01  9.31326093E+00  3.64166885E-01  7.27172133E+00
  22   22   22     O    8   --   9.19775867E+01  9.25802473E+00  1.42828480E-03  7.26986732E+00
  23   23   23     O    8   --   9.35799799E+01  9.36388938E+00  1.96924639E-02  7.25858327E+00
  24   24   24     O    8   --   9.44404118E+01  9.22657106E+00  4.33429494E-02  7.26813330E+00
  25   25   25     O    8   --   8.70206309E+01  9.20461892E+00 -7.36811566E-01  7.24114739E+00
  26   26   26     O    8   --   8.73348699E+01  9.21574058E+00  1.86112612E-02  7.24939971E+00
  27   27   27     O    8   --   9.30239283E+01  9.21790578E+00  2.99461279E-01  7.23230954E+00
  28   28   28     O    8   --   8.97030225E+01  9.19530263E+00 -9.72731763E-01  7.21505762E+00
  29   29   29     O    8   --   8.68311895E+01  9.27626623E+00 -4.85503884E-02  7.24726243E+00
  30   30   30     O    8   --   9.12528129E+01  9.21068682E+00 -1.77300979E-01  7.23934678E+00
  31   31   31     O    8   --   8.44504214E+01  9.24598772E+00 -1.53809392E-01  7.25977452E+00
  32   32   32     O    8   --   8.58384800E+01  9.25865092E+00 -3.03541614E-01  7.26347548E+00
  33   33   33     O    8   --   8.75384242E+01  9.25738433E+00  6.62810944E-01  7.24937923E+00
  34   34   34     O    8   --   8.34125309E+01  9.28824869E+00  2.81346546E-01  7.23185475E+00
  35   35   35     O    8   --   8.45801281E+01  9.27575820E+00  4.99151670E-02  7.23941143E+00
  36   36   36     O    8   --   8.62342641E+01  9.26903411E+00 -1.33690240E+00  7.23758617E+00
  37   37   37     Zn   30  --   6.83529534E+01  2.72202313E+01  5.21891399E-03  1.06141997E+01
  38   38   38     Zn   30  --   6.57966861E+01  2.73262448E+01  3.58029704E-01  1.06249988E+01
  39   39   39     Zn   30  --   6.34685023E+01  3.30529290E+01  9.83932867E-01  1.06411894E+01
  40   40   40     Zn   30  --   6.51394523E+01  3.41829322E+01 -6.54561985E-01  1.06265574E+01
  41   41   41     Zn   30  --   6.45277219E+01  2.79518599E+01  5.79312745E-02  1.06388775E+01
  42   42   42     Zn   30  --   6.76603396E+01  2.73449024E+01  2.18698990E-01  1.06569388E+01
  43   43   43     Zn   30  --   6.83108811E+01  2.84681419E+01  1.77864354E-01  1.06427454E+01
  44   44   44     Zn   30  --   6.45415340E+01  2.80667958E+01 -3.40776808E-02  1.06395119E+01
  45   45   45     Zn   30  --   6.32136021E+01  2.77249303E+01  6.73819300E-02  1.06347292E+01
  46   46   46     Zn   30  --   6.38825330E+01  2.79710526E+01  5.61285930E-03  1.06391909E+01
  47   47   47     Zn   30  --   6.46180530E+01  2.95808652E+01 -4.59987278E-01  1.06324015E+01
  48   48   48     Zn   30  --   6.01158785E+01  2.74168886E+01 -3.47083391E-02  1.06232333E+01
  49   49   49     As   33  --   5.12046472E+01  2.88828225E+01  4.10581019E-01  1.21505358E+01
  50   50   50     As   33  --   5.10971556E+01  2.85859134E+01  1.95179323E-01  1.21532853E+01
  51   51   51     As   33  --   4.99705409E+01  2.87948369E+01 -1.71642151E-01  1.21647488E+01
  52   52   52     As   33  --   5.05801384E+01  2.97598746E+01  3.49857111E-01  1.21644586E+01
  53   53   53     As   33  --   5.01737455E+01  3.03615791E+01  9.14807007E-01  1.21474969E+01
  54   54   54     As   33  --   5.10037538E+01  2.98750488E+01  1.82255758E-01  1.21495063E+01
  55   55   55     As   33  --   5.17399903E+01  2.86508102E+01  2.45481004E-01  1.21637794E+01
  56   56   56     As   33  --   5.17812417E+01  2.93535450E+01  5.78121310E-01  1.21375547E+01
  57   57   57     Ag   47  --   1.19876602E+02  4.54333608E+01  1.34672688E-01  1.82884262E+01
  58   58   58     Ag   47  --   1.18657499E+02  4.47809286E+01  7.70924995E-02  1.83324477E+01
  59   59   59     Ag   47  --   1.14222670E+02  4.49641408E+01 -1.57153271E-01  1.82874359E+01
  60   60   60     Ag   47  --   1.21210856E+02  4.47029727E+01 -1.96243704E-01  1.83041597E+01
  61   61   61     Ag   47  --   1.25492750E+02  4.48909680E+01  4.17799280E-01  1.82712139E+01
  62   62   62     Ag   47  --   1.32700304E+02  4.42211499E+01 -1.11720042E-01  1.82665235E+01
  63   63   63     Ag   47  --   1.32138877E+02  4.56096791E+01 -1.85972179E-01  1.82995893E+01
  64   64   64     Ag   47  --   1.18984407E+02  4.45408792E+01  2.13828160E-01  1.83345010E+01
------------------------------------------------------------------------------------------------
  Sum                            5.41090378E+03  1.27215770E+03 -1.00900399E-11  6.32000004E+02
```

The error bar is the root of the sum of the squares of the two changes in each element's mean. It covers the settings and the choice between these two functionals, and not the choice of how to divide space.

| Element | First run (e) | Lighter settings (e) | HSE06 (e) | ± |
| --- | --- | --- | --- | --- |
| Zn | +1.348 | +1.353 | +1.365 | 0.014 |
| Ag | +0.685 | +0.691 | +0.702 | 0.013 |
| As | +2.792 | +2.789 | +2.846 | 0.057 |
| O | -1.222 | -1.224 | -1.244 | 0.020 |

Hirshfeld's rule divides space otherwise. It shares the density at each point among the atoms in proportion to their free, neutral densities, and usually gives smaller charges. Here it was applied to the smooth valence density of the first run.

```
* Integrated atomic properties
# Integrable properties 1 to 4
# Id   cp   ncp   Name  Z   mult     Volume            Pop             Lap          electrons
  1    1    1      O    8   --   5.93411912E+01  8.35548088E+00 -2.07301894E+00  6.34650228E+00
  2    2    2      O    8   --   5.54316669E+01  8.38160085E+00 -2.18692570E+00  6.31766741E+00
  3    3    3      O    8   --   5.77327707E+01  8.30934083E+00 -2.06074558E+00  6.33596774E+00
  4    4    4      O    8   --   5.60900007E+01  8.31196808E+00 -2.08022261E+00  6.33001708E+00
  5    5    5      O    8   --   5.57519904E+01  8.29586940E+00 -2.06930369E+00  6.33578753E+00
  6    6    6      O    8   --   6.06004349E+01  8.33550634E+00 -1.91897949E+00  6.35765304E+00
  7    7    7      O    8   --   5.75082308E+01  8.29835184E+00 -2.05007785E+00  6.33824901E+00
  8    8    8      O    8   --   6.24471621E+01  8.35599054E+00 -1.90843003E+00  6.36486309E+00
  9    9    9      O    8   --   5.84438542E+01  8.34844469E+00 -2.02798081E+00  6.33819939E+00
  10   10   10     O    8   --   5.70826659E+01  8.28732979E+00 -2.04943483E+00  6.33810193E+00
  11   11   11     O    8   --   5.72602214E+01  8.29829606E+00 -2.11065703E+00  6.33135100E+00
  12   12   12     O    8   --   6.00600039E+01  8.30421823E+00 -2.03285722E+00  6.33909554E+00
  13   13   13     O    8   --   5.58165906E+01  8.29561725E+00 -2.13789846E+00  6.32812255E+00
  14   14   14     O    8   --   5.67418067E+01  8.29538838E+00 -2.08001850E+00  6.33288789E+00
  15   15   15     O    8   --   6.03305916E+01  8.30030589E+00 -2.07915245E+00  6.32627504E+00
  16   16   16     O    8   --   5.59841848E+01  8.32641784E+00 -2.16753807E+00  6.32547128E+00
  17   17   17     O    8   --   5.63279216E+01  8.30524859E+00 -2.15570154E+00  6.32660360E+00
  18   18   18     O    8   --   5.71722432E+01  8.32200379E+00 -2.14469850E+00  6.33202302E+00
  19   19   19     O    8   --   5.43241842E+01  8.30083211E+00 -2.10977584E+00  6.34563275E+00
  20   20   20     O    8   --   5.48721554E+01  8.29738377E+00 -2.09363667E+00  6.34138067E+00
  21   21   21     O    8   --   5.56033870E+01  8.31341021E+00 -2.18670275E+00  6.32822825E+00
  22   22   22     O    8   --   5.62521493E+01  8.30506898E+00 -2.16549696E+00  6.32479956E+00
  23   23   23     O    8   --   5.79113298E+01  8.34263179E+00 -2.13049194E+00  6.34012115E+00
  24   24   24     O    8   --   5.79445338E+01  8.39046335E+00 -2.15002371E+00  6.34014313E+00
  25   25   25     O    8   --   5.49621927E+01  8.28881146E+00 -2.09881995E+00  6.33259457E+00
  26   26   26     O    8   --   5.50842788E+01  8.27735188E+00 -2.14485299E+00  6.32752035E+00
  27   27   27     O    8   --   5.84292487E+01  8.29662739E+00 -2.03217489E+00  6.33576265E+00
  28   28   28     O    8   --   5.78004702E+01  8.32954086E+00 -1.95413799E+00  6.35761563E+00
  29   29   29     O    8   --   5.49904938E+01  8.31872194E+00 -2.15512609E+00  6.32412331E+00
  30   30   30     O    8   --   5.73704501E+01  8.29633445E+00 -2.08872777E+00  6.34077735E+00
  31   31   31     O    8   --   5.34438802E+01  8.29393996E+00 -2.17021571E+00  6.32683824E+00
  32   32   32     O    8   --   5.39988174E+01  8.32016494E+00 -2.17174595E+00  6.33535587E+00
  33   33   33     O    8   --   5.45669953E+01  8.37563058E+00 -1.99618453E+00  6.35781572E+00
  34   34   34     O    8   --   5.32817390E+01  8.37702310E+00 -1.86226408E+00  6.36382468E+00
  35   35   35     O    8   --   5.41171789E+01  8.35262468E+00 -1.88029138E+00  6.37199263E+00
  36   36   36     O    8   --   5.45129452E+01  8.40627922E+00 -1.88123359E+00  6.37005131E+00
  37   37   37     Zn   30  --   1.10998209E+02  2.85495094E+01  2.37735416E+00  1.15895428E+01
  38   38   38     Zn   30  --   1.05760606E+02  2.94370704E+01  2.37759922E+00  1.16084576E+01
  39   39   39     Zn   30  --   1.02770541E+02  2.83492699E+01  2.36350081E+00  1.16284900E+01
  40   40   40     Zn   30  --   1.06139747E+02  2.84948797E+01  2.39567492E+00  1.16090548E+01
  41   41   41     Zn   30  --   1.04749058E+02  2.88846249E+01  2.40007998E+00  1.16136593E+01
  42   42   42     Zn   30  --   1.07873705E+02  2.92749703E+01  2.21197411E+00  1.16180454E+01
  43   43   43     Zn   30  --   1.08290580E+02  2.91700662E+01  2.24880714E+00  1.15988471E+01
  44   44   44     Zn   30  --   1.03216364E+02  2.89048751E+01  2.32234159E+00  1.16219514E+01
  45   45   45     Zn   30  --   1.00700756E+02  3.17031355E+01  2.36000312E+00  1.16249348E+01
  46   46   46     Zn   30  --   1.01056025E+02  2.87585568E+01  2.31425028E+00  1.16077456E+01
  47   47   47     Zn   30  --   1.02965966E+02  2.86554202E+01  2.35807173E+00  1.16097172E+01
  48   48   48     Zn   30  --   9.68674042E+01  2.88176305E+01  2.48291364E+00  1.16325530E+01
  49   49   49     As   33  --   1.21967341E+02  3.18325078E+01  4.57513734E+00  1.43354267E+01
  50   50   50     As   33  --   1.19999875E+02  3.31838315E+01  4.57909432E+00  1.43332301E+01
  51   51   51     As   33  --   1.17739845E+02  3.14205232E+01  4.62428596E+00  1.43605555E+01
  52   52   52     As   33  --   1.17809079E+02  3.14856938E+01  4.63664559E+00  1.43369790E+01
  53   53   53     As   33  --   1.20157864E+02  3.16701270E+01  4.68270758E+00  1.43397426E+01
  54   54   54     As   33  --   1.24876675E+02  3.11546051E+01  4.63738209E+00  1.43365657E+01
  55   55   55     As   33  --   1.23587715E+02  3.27762472E+01  4.57771003E+00  1.43313632E+01
  56   56   56     As   33  --   1.25859962E+02  3.14075553E+01  4.61829113E+00  1.43283173E+01
  57   57   57     Ag   47  --   1.41719492E+02  4.57369226E+01  1.24011803E+00  1.87037953E+01
  58   58   58     Ag   47  --   1.35992814E+02  4.50829205E+01  1.08569569E+00  1.87259109E+01
  59   59   59     Ag   47  --   1.35167454E+02  4.50886820E+01  1.29871467E+00  1.87313234E+01
  60   60   60     Ag   47  --   1.39988418E+02  4.55509645E+01  1.14650119E+00  1.87241741E+01
  61   61   61     Ag   47  --   1.49383384E+02  4.54580501E+01  1.26714647E+00  1.87121648E+01
  62   62   62     Ag   47  --   1.57373652E+02  4.58292180E+01  1.27136383E+00  1.87070332E+01
  63   63   63     Ag   47  --   1.53227412E+02  4.72554328E+01  1.12601625E+00  1.86989314E+01
  64   64   64     Ag   47  --   1.35073880E+02  4.53778123E+01  1.02616320E+00  1.87220718E+01
------------------------------------------------------------------------------------------------
  Sum                            5.41090378E+03  1.26892132E+03 -2.60460764E-10  6.32000000E+02
```

critic2 took 33.0 s, reading the grids included, with 16 threads (Intel(R) Xeon(R) Processor @ 2.80GHz).

| Element | Valence | Mean N | Hirshfeld charge (e) | Bader charge (e) |
| --- | --- | --- | --- | --- |
| Zn | 12 | 11.614 | +0.386 | +1.348 |
| Ag | 19 | 18.716 | +0.284 | +0.685 |
| As | 15 | 14.338 | +0.662 | +2.792 |
| O | 6 | 6.339 | -0.339 | -1.222 |

The nominal charges are oxidation states that were assumed with the composition, and not calculated, so they need not be this structure's. Against them the mean Bader charges are Zn +1.35 for +2 (67%), Ag +0.68 for +1 (68%), As +2.79 for +5 (56%) and O -1.22 for -2 (61%).

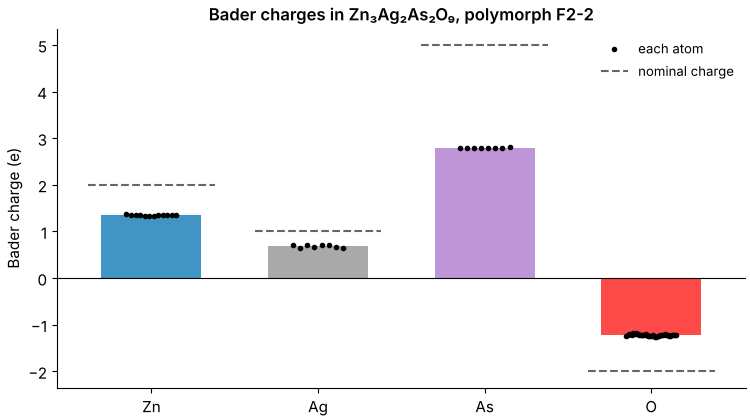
The Bader charge of each atom (dots) and each element's mean (bars), with the assumed nominal charges (dashed).

Neighbours are pairs with no third atom in the sphere that they span, and within 1.2 times either atom's nearest distance, with each distance scaled by the two covalent radii. A contact with under a fifth of the density of the densest one between the same elements is left out, as is one whose line dips twice. Along each pair's straight line the density of all electrons was interpolated, and its least value found. That lies close to the bond critical point of an unbent bond. It is low where closed shells touch, and higher where electrons are shared. Its place divides the distance into two radii.

| Pair | Distance (Å) | In the cell | Least density (e/Å³) | First radius (Å) | Second radius (Å) |
| --- | --- | --- | --- | --- | --- |
| As6–O8 | 1.670 | 1 | 1.432 | 0.80 | 0.87 |
| As7–O23 | 1.672 | 1 | 1.420 | 0.80 | 0.87 |
| As8–O24 | 1.680 | 1 | 1.401 | 0.81 | 0.87 |
| As4–O20 | 1.682 | 1 | 1.397 | 0.81 | 0.87 |
| As3–O6 | 1.683 | 1 | 1.402 | 0.81 | 0.88 |
| As2–O18 | 1.686 | 1 | 1.380 | 0.81 | 0.88 |
| As3–O19 | 1.687 | 1 | 1.373 | 0.81 | 0.88 |
| As1–O10 | 1.688 | 1 | 1.386 | 0.81 | 0.88 |
| As5–O28 | 1.689 | 1 | 1.379 | 0.81 | 0.88 |
| As1–O32 | 1.690 | 1 | 1.372 | 0.81 | 0.88 |
| As8–O11 | 1.691 | 1 | 1.368 | 0.81 | 0.88 |
| As7–O12 | 1.692 | 1 | 1.368 | 0.81 | 0.88 |
| As8–O1 | 1.693 | 1 | 1.349 | 0.81 | 0.88 |
| As1–O17 | 1.694 | 1 | 1.355 | 0.81 | 0.88 |
| As6–O27 | 1.694 | 1 | 1.362 | 0.81 | 0.88 |
| As2–O9 | 1.696 | 1 | 1.360 | 0.81 | 0.88 |
| As5–O14 | 1.697 | 1 | 1.356 | 0.81 | 0.88 |
| As2–O31 | 1.701 | 1 | 1.339 | 0.82 | 0.88 |
| As3–O26 | 1.702 | 1 | 1.339 | 0.82 | 0.89 |
| As5–O21 | 1.702 | 1 | 1.331 | 0.82 | 0.89 |
| As1–O3 | 1.703 | 1 | 1.338 | 0.82 | 0.89 |
| As4–O5 | 1.703 | 1 | 1.335 | 0.82 | 0.89 |
| As5–O7 | 1.705 | 1 | 1.331 | 0.82 | 0.89 |
| As6–O13 | 1.705 | 1 | 1.330 | 0.82 | 0.89 |
| As2–O4 | 1.706 | 1 | 1.331 | 0.82 | 0.89 |
| As4–O25 | 1.710 | 1 | 1.319 | 0.82 | 0.89 |
| As7–O30 | 1.710 | 1 | 1.317 | 0.82 | 0.89 |
| As3–O16 | 1.712 | 1 | 1.308 | 0.82 | 0.89 |
| As6–O22 | 1.714 | 1 | 1.295 | 0.82 | 0.89 |
| As8–O29 | 1.715 | 1 | 1.307 | 0.82 | 0.89 |
| As4–O15 | 1.716 | 1 | 1.306 | 0.82 | 0.89 |
| As7–O2 | 1.736 | 1 | 1.244 | 0.83 | 0.90 |
| Zn6–O34 | 1.897 | 1 | 0.715 | 0.93 | 0.97 |
| Zn8–O35 | 1.899 | 1 | 0.706 | 0.93 | 0.97 |
| Zn9–O35 | 1.908 | 1 | 0.692 | 0.93 | 0.97 |
| Zn3–O36 | 1.919 | 1 | 0.678 | 0.94 | 0.98 |
| Zn7–O34 | 1.926 | 1 | 0.667 | 0.94 | 0.98 |
| Zn11–O34 | 1.929 | 1 | 0.665 | 0.95 | 0.98 |
| Zn1–O1 | 1.935 | 1 | 0.617 | 0.95 | 0.99 |
| Zn2–O36 | 1.938 | 1 | 0.644 | 0.95 | 0.99 |
| Zn10–O36 | 1.948 | 1 | 0.636 | 0.95 | 0.99 |
| Zn4–O27 | 1.954 | 1 | 0.604 | 0.96 | 1.00 |
| Zn1–O33 | 1.957 | 1 | 0.624 | 0.96 | 1.00 |
| Zn9–O14 | 1.964 | 1 | 0.599 | 0.96 | 1.00 |
| Zn12–O35 | 1.966 | 1 | 0.611 | 0.96 | 1.00 |
| Zn2–O12 | 1.968 | 1 | 0.594 | 0.96 | 1.00 |
| Zn4–O33 | 1.968 | 1 | 0.604 | 0.96 | 1.00 |
| Zn3–O5 | 1.969 | 1 | 0.586 | 0.96 | 1.00 |
| Zn5–O33 | 1.969 | 1 | 0.604 | 0.96 | 1.00 |
| Zn8–O13 | 1.975 | 1 | 0.579 | 0.97 | 1.01 |
| Zn3–O11 | 1.977 | 1 | 0.570 | 0.97 | 1.01 |
| Zn6–O22 | 1.979 | 1 | 0.557 | 0.97 | 1.01 |
| Zn7–O21 | 1.983 | 1 | 0.562 | 0.97 | 1.01 |
| Zn10–O22 | 1.985 | 1 | 0.573 | 0.97 | 1.01 |
| Zn7–O15 | 1.986 | 1 | 0.575 | 0.95 | 1.03 |
| Zn6–O2 | 1.987 | 1 | 0.569 | 0.97 | 1.01 |
| Zn6–O16 | 1.988 | 1 | 0.565 | 0.97 | 1.01 |
| Zn11–O17 | 1.990 | 1 | 0.559 | 0.98 | 1.01 |
| Zn5–O7 | 1.992 | 1 | 0.555 | 0.98 | 1.02 |
| Zn8–O4 | 1.998 | 1 | 0.547 | 0.98 | 1.02 |
| Zn4–O9 | 2.000 | 1 | 0.549 | 0.98 | 1.02 |
| Zn2–O26 | 2.004 | 1 | 0.538 | 0.98 | 1.02 |
| Zn5–O10 | 2.007 | 1 | 0.537 | 0.98 | 1.02 |
| Zn8–O19 | 2.010 | 1 | 0.506 | 0.98 | 1.03 |
| Zn10–O25 | 2.013 | 1 | 0.532 | 0.99 | 1.03 |
| Zn11–O18 | 2.017 | 1 | 0.519 | 0.99 | 1.03 |
| Zn12–O24 | 2.019 | 1 | 0.519 | 0.99 | 1.03 |
| Zn9–O3 | 2.028 | 1 | 0.512 | 0.99 | 1.03 |
| Zn12–O23 | 2.035 | 1 | 0.488 | 1.00 | 1.04 |
| Zn1–O31 | 2.042 | 1 | 0.491 | 1.00 | 1.04 |
| Zn7–O29 | 2.045 | 1 | 0.496 | 1.00 | 1.04 |
| Zn10–O21 | 2.051 | 1 | 0.480 | 1.00 | 1.05 |
| Zn3–O17 | 2.062 | 1 | 0.459 | 1.01 | 1.05 |
| Zn11–O30 | 2.065 | 1 | 0.469 | 1.01 | 1.05 |
| Zn9–O20 | 2.082 | 1 | 0.435 | 1.02 | 1.06 |
| Zn2–O18 | 2.145 | 1 | 0.381 | 1.05 | 1.09 |
| Zn1–O2 | 2.175 | 1 | 0.360 | 1.07 | 1.11 |
| Zn4–O16 | 2.185 | 1 | 0.346 | 1.07 | 1.11 |
| Zn5–O24 | 2.188 | 1 | 0.333 | 1.07 | 1.12 |
| Zn12–O32 | 2.197 | 1 | 0.348 | 1.08 | 1.12 |
| Zn1–O32 | 2.226 | 1 | 0.316 | 1.09 | 1.14 |
| Zn4–O23 | 2.228 | 1 | 0.309 | 1.09 | 1.14 |
| Zn2–O13 | 2.241 | 1 | 0.307 | 1.10 | 1.14 |
| Zn12–O33 | 2.242 | 1 | 0.334 | 1.08 | 1.17 |
| Zn12–O31 | 2.277 | 1 | 0.291 | 1.12 | 1.16 |
| Zn10–O26 | 2.298 | 1 | 0.272 | 1.13 | 1.17 |
| Ag3–O8 | 2.258 | 1 | 0.390 | 1.17 | 1.08 |
| Ag3–O34 | 2.264 | 1 | 0.405 | 1.18 | 1.09 |
| Ag2–O36 | 2.275 | 1 | 0.397 | 1.18 | 1.09 |
| Ag6–O28 | 2.310 | 1 | 0.347 | 1.22 | 1.09 |
| Ag8–O28 | 2.310 | 1 | 0.364 | 1.20 | 1.11 |
| Ag8–O19 | 2.320 | 1 | 0.354 | 1.21 | 1.11 |
| Ag5–O25 | 2.341 | 1 | 0.329 | 1.22 | 1.12 |
| Ag6–O6 | 2.343 | 1 | 0.329 | 1.22 | 1.12 |
| Ag8–O20 | 2.343 | 1 | 0.335 | 1.22 | 1.12 |
| Ag2–O3 | 2.368 | 1 | 0.306 | 1.23 | 1.14 |
| Ag5–O8 | 2.371 | 1 | 0.307 | 1.23 | 1.14 |
| Ag4–O32 | 2.374 | 1 | 0.304 | 1.23 | 1.14 |
| Ag6–O1 | 2.420 | 1 | 0.279 | 1.26 | 1.16 |
| Ag8–O27 | 2.436 | 1 | 0.277 | 1.27 | 1.17 |
| Ag1–O6 | 2.440 | 1 | 0.258 | 1.27 | 1.17 |
| Ag4–O31 | 2.442 | 1 | 0.261 | 1.27 | 1.17 |
| Ag1–O35 | 2.489 | 1 | 0.258 | 1.29 | 1.19 |
| Ag6–O2 | 2.611 | 1 | 0.190 | 1.36 | 1.25 |
| Ag6–O27 | 2.748 | 1 | 0.140 | 1.43 | 1.32 |
| Ag3–Ag7 | 2.724 | 1 | 0.254 | 1.39 | 1.33 |
| Ag2–Ag5 | 2.743 | 1 | 0.238 | 1.37 | 1.37 |
| Ag1–Ag4 | 2.857 | 1 | 0.188 | 1.43 | 1.43 |
| Ag2–Ag7 | 2.890 | 1 | 0.182 | 1.45 | 1.45 |
| Ag4–As3 | 3.049 | 1 | 0.147 | 1.49 | 1.55 |
| Zn5–Ag8 | 2.658 | 1 | 0.224 | 1.22 | 1.44 |
| Zn3–Ag2 | 2.894 | 1 | 0.152 | 1.36 | 1.53 |
| Zn8–Ag1 | 2.923 | 1 | 0.132 | 1.37 | 1.55 |
| Zn4–Ag8 | 2.945 | 1 | 0.125 | 1.38 | 1.56 |
| Zn9–Ag1 | 2.980 | 1 | 0.123 | 1.43 | 1.55 |
| Zn1–Ag6 | 3.059 | 1 | 0.104 | 1.47 | 1.59 |
| Zn1–Zn12 | 2.903 | 1 | 0.130 | 1.48 | 1.42 |

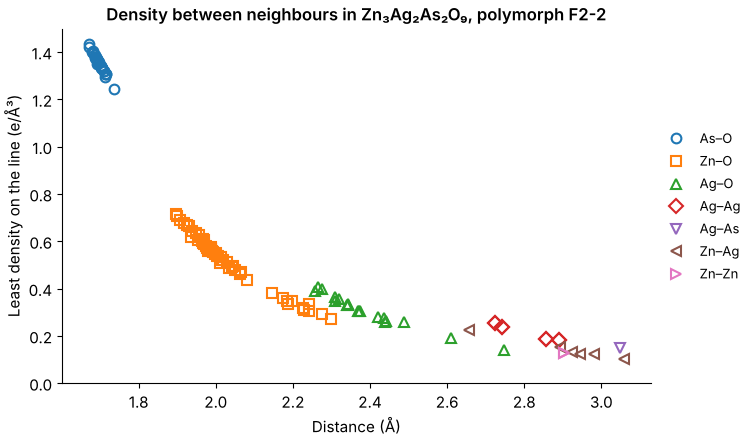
The least electron density on the straight line between each pair of neighbours, against their distance.

This is the density in e/Å³ along the densest contact of each pair of elements, against the share of the way from the first atom to the second.

| Share | As–O, 1.67 Å | Zn–O, 1.90 Å | Ag–O, 2.26 Å | Ag–Ag, 2.72 Å | Ag–As, 3.05 Å | Zn–Ag, 2.66 Å | Zn–Zn, 2.90 Å |
| --- | --- | --- | --- | --- | --- | --- | --- |
| 0.15 | 74.6 | 46.4 | 22 | 15.9 | 13.7 | 19.1 | 13.9 |
| 0.20 | 35.6 | 22.9 | 14 | 8.62 | 6.07 | 5.95 | 3.86 |
| 0.25 | 14.7 | 9.85 | 7.81 | 3.85 | 2.35 | 2.02 | 1.24 |
| 0.30 | 6.1 | 4.23 | 3.82 | 1.71 | 0.949 | 0.83 | 0.507 |
| 0.35 | 2.92 | 1.97 | 1.84 | 0.829 | 0.43 | 0.427 | 0.271 |
| 0.40 | 1.81 | 1.09 | 0.939 | 0.456 | 0.235 | 0.275 | 0.178 |
| 0.45 | 1.47 | 0.771 | 0.55 | 0.302 | 0.163 | 0.226 | 0.142 |
| 0.50 | 1.45 | 0.719 | 0.415 | 0.255 | 0.147 | 0.241 | 0.13 |
| 0.55 | 1.61 | 0.831 | 0.426 | 0.286 | 0.167 | 0.318 | 0.136 |
| 0.60 | 1.94 | 1.1 | 0.553 | 0.424 | 0.218 | 0.505 | 0.168 |
| 0.65 | 2.4 | 1.57 | 0.831 | 0.786 | 0.313 | 0.933 | 0.259 |
| 0.70 | 3.09 | 2.3 | 1.35 | 1.67 | 0.466 | 1.93 | 0.499 |
| 0.75 | 4.02 | 3.39 | 2.24 | 3.85 | 0.82 | 4.28 | 1.24 |
| 0.80 | 5.14 | 4.88 | 3.69 | 8.76 | 2.17 | 9.32 | 3.88 |
| 0.85 | 7.02 | 6.75 | 5.71 | 16.2 | 9.52 | 16.6 | 13.9 |

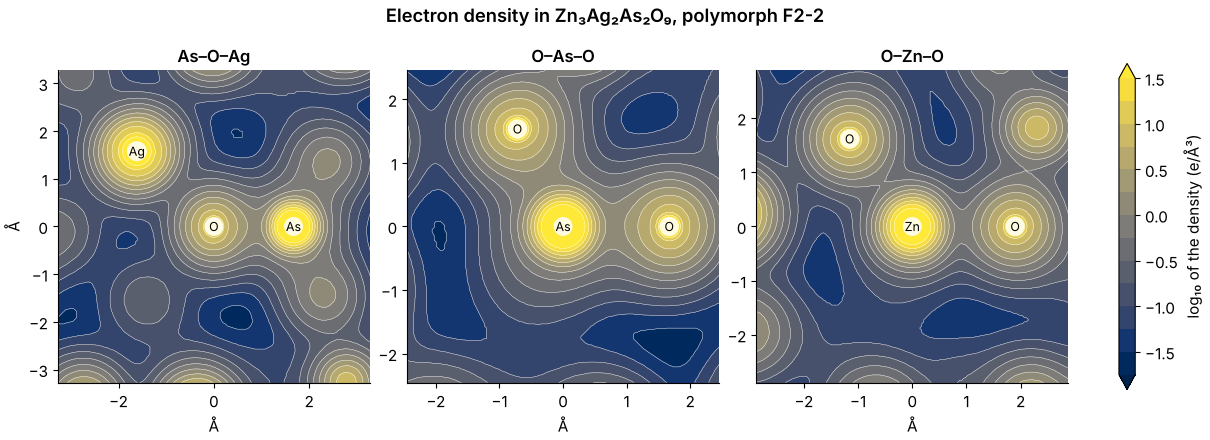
The density of all electrons in planes through As–O–Ag, O–As–O and O–Zn–O, with contours a quarter of a decade apart. Atoms within 0.35 Å of a plane are labelled.

The electron localisation function, ELF, is near 1 where electrons pair, 0.5 in a uniform gas, and near 0 between closed shells. It was found from the smooth valence orbitals on a grid of 48×60×64 points, so it is only qualitative near a nucleus, and means nothing inside the cores. These are its values along the same lines.

| Share | As–O | Zn–O | Ag–O | Ag–Ag | Ag–As | Zn–Ag | Zn–Zn |
| --- | --- | --- | --- | --- | --- | --- | --- |
| 0.25 | 0.46 | 0.03 | 0.61 | 0.56 | 0.51 | 0.15 | 0.14 |
| 0.30 | 0.55 | 0.07 | 0.55 | 0.46 | 0.36 | 0.21 | 0.15 |
| 0.35 | 0.65 | 0.13 | 0.41 | 0.35 | 0.21 | 0.18 | 0.10 |
| 0.40 | 0.71 | 0.17 | 0.24 | 0.25 | 0.12 | 0.14 | 0.08 |
| 0.45 | 0.74 | 0.19 | 0.12 | 0.17 | 0.07 | 0.13 | 0.07 |
| 0.50 | 0.75 | 0.27 | 0.10 | 0.12 | 0.07 | 0.16 | 0.06 |
| 0.55 | 0.77 | 0.48 | 0.18 | 0.13 | 0.11 | 0.21 | 0.06 |
| 0.60 | 0.78 | 0.69 | 0.43 | 0.19 | 0.17 | 0.28 | 0.07 |
| 0.65 | 0.77 | 0.81 | 0.71 | 0.30 | 0.25 | 0.37 | 0.09 |
| 0.70 | 0.74 | 0.84 | 0.83 | 0.45 | 0.36 | 0.48 | 0.14 |
| 0.75 | 0.66 | 0.81 | 0.84 | 0.56 | 0.43 | 0.57 | 0.14 |

| Pair | Mean ELF where the density is least |
| --- | --- |
| As–O | 0.74 |
| Zn–O | 0.17 |
| Ag–O | 0.09 |
| Ag–Ag | 0.10 |
| Ag–As | 0.07 |
| Zn–Ag | 0.09 |
| Zn–Zn | 0.06 |

Its maxima above 0.6 that lie over 0.45 Å from every nucleus mark bonding pairs, lone pairs, or the closed outer shell of an anion or a cation. One this close to a heavy atom can lie inside its core. In a void with almost no density the function is unreliable. Those over 0.5 Å beyond the nearest atom's covalent radius aren't listed. This is the highest beside each site.

| Nearest site | ELF | Fractional position | Distance (Å) | Next nearest | Its distance (Å) |
| --- | --- | --- | --- | --- | --- |
| O15 | 0.89 | 0.375 0.867 0.594 | 0.59 | As4 | 1.97 |
| O9 | 0.89 | 0.583 0.650 0.109 | 0.57 | As2 | 2.00 |
| O10 | 0.88 | 0.521 0.650 0.406 | 0.60 | As1 | 1.98 |
| O14 | 0.88 | 0.875 0.133 0.391 | 0.61 | As5 | 1.95 |
| O8 | 0.88 | 0.833 0.983 0.219 | 0.60 | As6 | 1.98 |
| O6 | 0.88 | 0.333 0.017 0.781 | 0.56 | As3 | 1.93 |
| O27 | 0.88 | 0.958 0.850 0.906 | 0.60 | As6 | 1.90 |
| O12 | 0.88 | 0.062 0.350 0.891 | 0.60 | As7 | 1.97 |
| O5 | 0.88 | 0.229 0.117 0.578 | 0.56 | As4 | 1.99 |
| O21 | 0.88 | 0.083 0.883 0.344 | 0.61 | Zn7 | 1.97 |
| O13 | 0.88 | 0.042 0.117 0.953 | 0.57 | As6 | 1.89 |
| O11 | 0.88 | 0.979 0.367 0.547 | 0.59 | Zn9 | 1.83 |
| O4 | 0.88 | 0.792 0.383 0.078 | 0.61 | As2 | 1.96 |
| O18 | 0.88 | 0.417 0.367 0.156 | 0.64 | As2 | 1.97 |
| O1 | 0.88 | 0.271 0.633 0.609 | 0.59 | As8 | 1.92 |
| O16 | 0.88 | 0.542 0.867 0.031 | 0.61 | As3 | 1.98 |
| O7 | 0.88 | 0.729 0.900 0.438 | 0.58 | As5 | 1.87 |
| O22 | 0.88 | 0.104 0.867 0.141 | 0.64 | Zn6 | 1.92 |
| O26 | 0.88 | 0.438 0.150 0.109 | 0.58 | Ag5 | 1.99 |
| O30 | 0.88 | 0.021 0.600 0.141 | 0.60 | As7 | 1.92 |
| O28 | 0.88 | 0.021 0.017 0.656 | 0.59 | Ag1 | 1.95 |
| O17 | 0.87 | 0.375 0.367 0.359 | 0.62 | As1 | 1.91 |
| O23 | 0.87 | 0.917 0.617 0.859 | 0.58 | As7 | 1.87 |
| O3 | 0.87 | 0.646 0.317 0.391 | 0.61 | As1 | 1.85 |
| O24 | 0.87 | 0.875 0.650 0.641 | 0.61 | As8 | 1.98 |
| O29 | 0.87 | 0.125 0.567 0.375 | 0.63 | Zn11 | 1.81 |
| O25 | 0.87 | 0.500 0.000 0.328 | 0.61 | As4 | 1.95 |
| O2 | 0.87 | 0.208 0.683 0.891 | 0.63 | Ag6 | 1.99 |
| O31 | 0.87 | 0.583 0.450 0.844 | 0.57 | Zn12 | 1.72 |
| O32 | 0.87 | 0.458 0.483 0.641 | 0.62 | Zn1 | 1.73 |
| O20 | 0.87 | 0.667 0.050 0.578 | 0.62 | As4 | 1.92 |
| O19 | 0.87 | 0.688 0.083 0.938 | 0.61 | Zn8 | 1.88 |
| O36 | 0.87 | 0.062 0.217 0.234 | 0.61 | Ag2 | 1.90 |
| O34 | 0.86 | 0.417 0.700 0.250 | 0.58 | Zn11 | 1.94 |
| O35 | 0.86 | 0.875 0.350 0.734 | 0.62 | Zn12 | 1.79 |
| O33 | 0.86 | 0.667 0.650 0.750 | 0.63 | Zn12 | 1.65 |
| Ag8 | 0.63 | 0.688 0.967 0.703 | 0.55 | O20 | 1.86 |
| Ag1 | 0.63 | 0.083 0.150 0.703 | 0.52 | O28 | 2.05 |
| Ag6 | 0.63 | 0.146 0.867 0.734 | 0.52 | O28 | 1.83 |
| Ag5 | 0.63 | 0.604 0.150 0.266 | 0.55 | O25 | 1.81 |
| Ag4 | 0.63 | 0.438 0.283 0.781 | 0.53 | O31 | 2.00 |
| Ag2 | 0.63 | 0.938 0.400 0.234 | 0.54 | O30 | 2.03 |
| Ag3 | 0.63 | 0.542 0.850 0.266 | 0.52 | O34 | 1.94 |
| Ag7 | 0.63 | 0.875 0.617 0.312 | 0.55 | O29 | 1.93 |

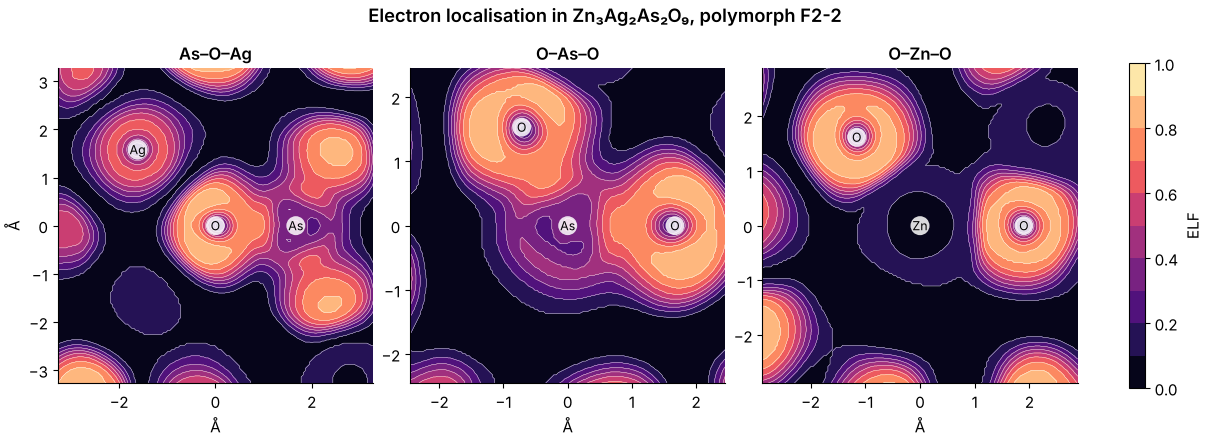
The electron localisation function of the valence electrons in planes through As–O–Ag, O–As–O and O–Zn–O. Atoms within 0.35 Å of a plane are labelled, and values inside their cores mean nothing. Any specks or ragged edges where the density is low are numerical noise.

VASP averages an electron's electrostatic energy in the smooth density over a small sphere round each nucleus. Between atoms of one element, a lower energy tends to bind the core electrons more tightly. It isn't a core level, which also feels exchange and correlation, and the true shape of the atom's own shells inside its sphere. So calculated core levels can split by more or less. These are VASP's values in eV, with the atoms in order of atomic number.

```
 average (electrostatic) potential at core
       1-120.6032       2-120.9849       3-120.6544       4-120.7704       5-120.4004
       6-120.1427       7-120.3175       8-120.0563       9-120.5611      10-120.4328
      11-120.5570      12-120.5570      13-120.4643      14-120.2136      15-120.5552
      16-120.6806      17-120.6477      18-120.6036      19-120.3884      20-120.3615
      21-120.4683      22-120.6383      23-120.3956      24-120.3793      25-120.5705
      26-120.5279      27-120.5063      28-120.0836      29-120.7695      30-120.6635
      31-120.7306      32-120.5025      33-119.6381      34-119.4528      35-119.3153
      36-119.4145      37 -68.9679      38 -68.6922      39 -68.6421      40 -68.7631
      41 -68.8852      42 -68.8290      43 -68.8282      44 -68.6722      45 -68.5939
      46 -68.7383      47 -68.7882      48 -68.4267      49 -39.5034      50 -39.6232
      51 -39.3756      52 -39.4660      53 -39.2438      54 -39.3446      55 -39.6407
      56 -39.5626      57 -93.7595      58 -94.2544      59 -93.7185      60 -93.7621
      61 -93.5964      62 -93.4940      63 -94.1911      64 -93.9175
```

| Site | Energy at the core (eV) | Below the element's mean (eV) | Madelung potential of the Bader charges (V) | Of the nominal charges (V) |
| --- | --- | --- | --- | --- |
| Zn1 | -68.968 | +0.23 | -16.18 | -25.08 |
| Zn2 | -68.692 | -0.04 | -16.35 | -25.21 |
| Zn3 | -68.642 | -0.09 | -16.36 | -25.50 |
| Zn4 | -68.763 | +0.03 | -16.13 | -25.05 |
| Zn5 | -68.885 | +0.15 | -15.85 | -24.88 |
| Zn6 | -68.829 | +0.09 | -15.68 | -24.42 |
| Zn7 | -68.828 | +0.09 | -15.82 | -24.62 |
| Zn8 | -68.672 | -0.06 | -16.35 | -25.43 |
| Zn9 | -68.594 | -0.14 | -16.48 | -25.72 |
| Zn10 | -68.738 | 0.00 | -16.19 | -25.05 |
| Zn11 | -68.788 | +0.05 | -15.94 | -24.68 |
| Zn12 | -68.427 | -0.31 | -16.19 | -25.12 |
| Ag1 | -93.760 | -0.08 | -8.96 | -14.33 |
| Ag2 | -94.254 | +0.42 | -7.60 | -12.46 |
| Ag3 | -93.719 | -0.12 | -9.56 | -15.17 |
| Ag4 | -93.762 | -0.07 | -7.77 | -11.94 |
| Ag5 | -93.596 | -0.24 | -8.97 | -13.55 |
| Ag6 | -93.494 | -0.34 | -9.03 | -13.67 |
| Ag7 | -94.191 | +0.35 | -7.54 | -11.69 |
| Ag8 | -93.918 | +0.08 | -7.53 | -12.07 |
| As1 | -39.503 | +0.03 | -30.30 | -52.31 |
| As2 | -39.623 | +0.15 | -30.02 | -51.96 |
| As3 | -39.376 | -0.09 | -30.54 | -52.84 |
| As4 | -39.466 | 0.00 | -30.50 | -52.99 |
| As5 | -39.244 | -0.23 | -31.17 | -53.88 |
| As6 | -39.345 | -0.13 | -31.02 | -53.54 |
| As7 | -39.641 | +0.17 | -29.93 | -51.83 |
| As8 | -39.563 | +0.09 | -30.56 | -52.39 |
| O1 | -120.603 | +0.21 | +16.80 | +28.03 |
| O2 | -120.985 | +0.60 | +17.23 | +28.75 |
| O3 | -120.654 | +0.27 | +16.19 | +27.51 |
| O4 | -120.770 | +0.38 | +16.53 | +28.11 |
| O5 | -120.400 | +0.01 | +15.91 | +27.01 |
| O6 | -120.143 | -0.25 | +14.62 | +25.47 |
| O7 | -120.317 | -0.07 | +15.37 | +26.18 |
| O8 | -120.056 | -0.33 | +14.59 | +25.36 |
| O9 | -120.561 | +0.17 | +16.13 | +27.24 |
| O10 | -120.433 | +0.04 | +15.82 | +26.54 |
| O11 | -120.557 | +0.17 | +16.37 | +27.23 |
| O12 | -120.557 | +0.17 | +16.30 | +27.42 |
| O13 | -120.464 | +0.08 | +15.98 | +26.45 |
| O14 | -120.214 | -0.18 | +15.36 | +25.57 |
| O15 | -120.555 | +0.17 | +15.80 | +26.59 |
| O16 | -120.681 | +0.29 | +16.66 | +27.49 |
| O17 | -120.648 | +0.26 | +17.32 | +28.79 |
| O18 | -120.604 | +0.21 | +17.28 | +28.80 |
| O19 | -120.388 | 0.00 | +16.58 | +27.91 |
| O20 | -120.362 | -0.03 | +16.20 | +27.48 |
| O21 | -120.468 | +0.08 | +17.03 | +28.24 |
| O22 | -120.638 | +0.25 | +17.11 | +28.31 |
| O23 | -120.396 | +0.01 | +17.01 | +28.46 |
| O24 | -120.379 | -0.01 | +17.12 | +28.36 |
| O25 | -120.570 | +0.18 | +15.72 | +26.22 |
| O26 | -120.528 | +0.14 | +16.18 | +27.05 |
| O27 | -120.506 | +0.12 | +15.87 | +26.86 |
| O28 | -120.084 | -0.31 | +14.55 | +24.87 |
| O29 | -120.769 | +0.38 | +16.35 | +27.40 |
| O30 | -120.663 | +0.27 | +16.19 | +27.31 |
| O31 | -120.731 | +0.34 | +16.88 | +27.81 |
| O32 | -120.502 | +0.11 | +16.54 | +27.27 |
| O33 | -119.638 | -0.75 | +13.95 | +20.84 |
| O34 | -119.453 | -0.94 | +13.35 | +20.29 |
| O35 | -119.315 | -1.07 | +13.63 | +20.62 |
| O36 | -119.415 | -0.97 | +13.29 | +20.24 |

The Madelung potentials are Ewald sums over point charges at the other nuclei. A higher one binds electrons more tightly, but it leaves out the atom's own charge and the shapes of its neighbours, so it need not follow small shifts. Their energy, E = ½ Σ qV, is -13.20 eV per atom with the Bader charges and -36.90 with the nominal ones.

## Thermal expansion and heat capacity of polymorph F2-2

The phonons here are calculated in the learned interatomic potential that was used for the structure search.

A harmonic crystal doesn't expand. A real one does because its frequencies change with strain, so that straining it can lower the phonons' free energy at the cost of some elastic energy. Two routes are taken. The first expands to first order about the static structure, which gives every direction. The second finds the least of the free energy over several volumes, which also gives the bulk modulus against temperature, but it keeps the static shape of the cell at each volume. Neither includes the change of frequency that the phonons' own amplitudes bring.

### Polymorph F2-2

The structure (P1, 64 atoms) was taken from DFT and relaxed again in the learned potential, since phonons need a structure at rest in the forces that are used. Its volume went from 12.528 to 12.614 Å³ per atom, a change of 0.7%, and the furthest that an atom moved within the cell was 0.179 Å. The conventional cell is then a = 7.890, b = 9.940 and c = 10.301 Å, with α = 91.2°, β = 90.9° and γ = 91.4°.

The force constants come from moving each of the 64 atoms of the primitive cell by ±0.02 Å along three axes, in a supercell of 3136 atoms whose shortest repeat is 36.4 Å. On a mesh of 8×6×6 wave vectors, which avoids Γ, the frequencies reach 27.91 THz and average 10.39 THz. The lowest is 0.10 THz, so none is imaginary.

The mesh's modes are spread as follows, per atom of the crystal. Each mode is divided among the elements by their shares of its kinetic energy.

| Frequency (THz) | All | O | Zn | As | Ag |
| --- | --- | --- | --- | --- | --- |
| 0.00 to 0.93 | 0.0420 | 0.0037 | 0.0052 | 0.0033 | 0.0298 |
| 0.93 to 1.86 | 0.2037 | 0.0233 | 0.0349 | 0.0176 | 0.1279 |
| 1.86 to 2.79 | 0.2486 | 0.0398 | 0.0812 | 0.0268 | 0.1008 |
| 2.79 to 3.72 | 0.2419 | 0.0593 | 0.0884 | 0.0368 | 0.0574 |
| 3.72 to 4.65 | 0.2155 | 0.0686 | 0.0820 | 0.0350 | 0.0299 |
| 4.65 to 5.58 | 0.2025 | 0.0906 | 0.0665 | 0.0309 | 0.0145 |
| 5.58 to 6.51 | 0.1478 | 0.0689 | 0.0477 | 0.0250 | 0.0062 |
| 6.51 to 7.44 | 0.1388 | 0.0680 | 0.0456 | 0.0218 | 0.0034 |
| 7.44 to 8.37 | 0.1347 | 0.0725 | 0.0397 | 0.0206 | 0.0019 |
| 8.37 to 9.30 | 0.0897 | 0.0612 | 0.0164 | 0.0114 | 0.0006 |
| 9.30 to 10.23 | 0.1086 | 0.0851 | 0.0095 | 0.0134 | 0.0006 |
| 10.23 to 11.16 | 0.0857 | 0.0651 | 0.0074 | 0.0127 | 0.0005 |
| 11.16 to 12.09 | 0.0955 | 0.0758 | 0.0059 | 0.0133 | 0.0005 |
| 12.09 to 13.02 | 0.0764 | 0.0644 | 0.0030 | 0.0086 | 0.0003 |
| 13.02 to 13.95 | 0.1260 | 0.1086 | 0.0066 | 0.0106 | 0.0002 |
| 13.95 to 14.88 | 0.1186 | 0.1031 | 0.0070 | 0.0083 | 0.0002 |
| 14.88 to 15.81 | 0.0839 | 0.0733 | 0.0051 | 0.0053 | 0.0001 |
| 15.81 to 16.74 | 0.0622 | 0.0553 | 0.0040 | 0.0028 | 0.0001 |
| 16.74 to 17.68 | 0.0312 | 0.0285 | 0.0018 | 0.0010 | 0.0000 |
| 18.61 to 19.54 | 0.0469 | 0.0429 | 0.0037 | 0.0003 | 0.0000 |
| 22.33 to 23.26 | 0.0156 | 0.0130 | 0.0000 | 0.0026 | 0.0000 |
| 23.26 to 24.19 | 0.0776 | 0.0649 | 0.0001 | 0.0126 | 0.0000 |
| 24.19 to 25.12 | 0.1261 | 0.1077 | 0.0002 | 0.0182 | 0.0000 |
| 25.12 to 26.05 | 0.1381 | 0.1220 | 0.0003 | 0.0158 | 0.0000 |
| 26.05 to 26.98 | 0.1063 | 0.0916 | 0.0002 | 0.0145 | 0.0000 |
| 26.98 to 27.91 | 0.0362 | 0.0304 | 0.0001 | 0.0058 | 0.0000 |

#### Heat capacity and entropy

With x = hν/kT, a mode adds k·x²eˣ/(eˣ − 1)² to the heat capacity, k[x/(eˣ − 1) − ln(1 − e⁻ˣ)] to the entropy, and hν/2 + kT ln(1 − e⁻ˣ) to the free energy. These are averaged over the mesh, and given per atom. The mean square frequency is 172.12 THz², which corresponds to a Debye temperature of (h/k)·√(5⟨ν²⟩/3) = 813 K.

| T (K) | Free energy (meV) | Energy (meV) | Entropy (k) | Cv (k) | Cv (J/(g K)) |
| --- | --- | --- | --- | --- | --- |
| 0 | 64.44 | 64.44 | 0.0000 | 0.0000 | 0.0000 |
| 30 | 64.31 | 64.72 | 0.1583 | 0.3136 | 0.0591 |
| 40 | 64.13 | 65.06 | 0.2707 | 0.4745 | 0.0894 |
| 50 | 63.84 | 65.53 | 0.3931 | 0.6264 | 0.1181 |
| 75 | 62.65 | 67.25 | 0.7114 | 0.9540 | 0.1798 |
| 100 | 60.78 | 69.60 | 1.0235 | 1.2192 | 0.2298 |
| 125 | 58.25 | 72.47 | 1.3198 | 1.4388 | 0.2712 |
| 150 | 55.11 | 75.78 | 1.5990 | 1.6239 | 0.3061 |
| 200 | 47.10 | 83.44 | 2.1085 | 1.9182 | 0.3616 |
| 250 | 37.02 | 92.20 | 2.5615 | 2.1395 | 0.4033 |
| 300 | 25.09 | 101.80 | 2.9672 | 2.3080 | 0.4351 |
| 350 | 11.51 | 112.03 | 3.3331 | 2.4369 | 0.4594 |
| 400 | −3.58 | 122.76 | 3.6652 | 2.5362 | 0.4781 |
| 450 | −20.04 | 133.86 | 3.9686 | 2.6133 | 0.4926 |
| 500 | −37.74 | 145.25 | 4.2472 | 2.6738 | 0.5040 |
| 600 | −76.53 | 168.69 | 4.7429 | 2.7605 | 0.5204 |
| 700 | −119.30 | 192.74 | 5.1730 | 2.8178 | 0.5312 |
| 800 | −165.54 | 217.21 | 5.5520 | 2.8572 | 0.5386 |
| 900 | −214.87 | 241.96 | 5.8903 | 2.8853 | 0.5439 |
| 1000 | −266.96 | 266.91 | 6.1954 | 2.9060 | 0.5478 |

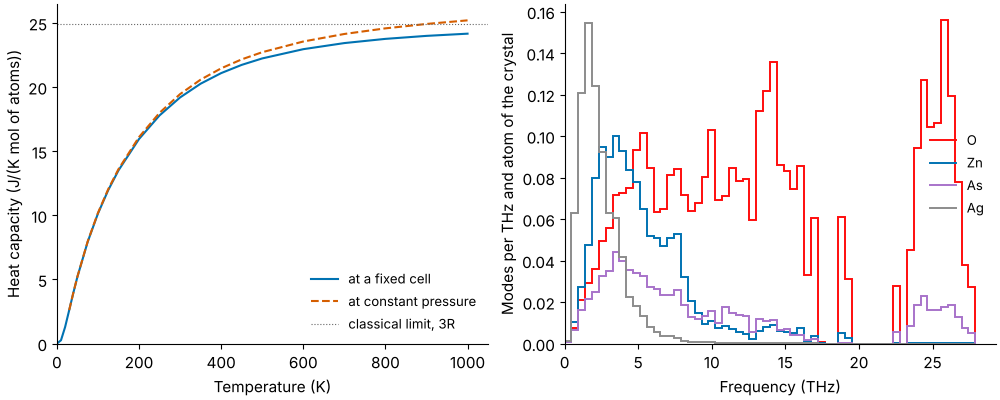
The lattice's heat capacity in F2-2 (left), and the density of the phonons from which it comes, divided among the elements by their shares of each mode's kinetic energy (right).

#### Stiffness

The cell was strained by ±0.6% in each of the six Voigt directions, with shears as engineering strains, and its atoms were relaxed each time. x, y and z are the Cartesian axes in which the conventional cell's unit vectors are a = (1.000, 0.001, 0.000), b = (−0.026, 1.000, 0.000), c = (−0.015, −0.021, 1.000). Stresses are in GPa, and positive in tension.

| Strain | xx | yy | zz | yz | xz | xy | Energy (meV/atom) | Largest shift (Å) |
| --- | --- | --- | --- | --- | --- | --- | --- | --- |
| +xx | 0.486 | 0.194 | 0.398 | 0.007 | 0.002 | −0.009 | 0.118 | 0.053 |
| −xx | −0.537 | −0.251 | −0.428 | −0.008 | 0.006 | 0.009 | 0.128 | 0.049 |
| +yy | 0.199 | 0.503 | 0.371 | 0.011 | −0.002 | 0.043 | 0.120 | 0.086 |
| −yy | −0.253 | −0.582 | −0.410 | −0.018 | 0.015 | −0.053 | 0.136 | 0.072 |
| +zz | 0.398 | 0.374 | 0.774 | −0.017 | 0.030 | 0.003 | 0.186 | 0.036 |
| −zz | −0.432 | −0.410 | −0.813 | 0.011 | −0.029 | 0.002 | 0.192 | 0.035 |
| +yz | 0.002 | 0.007 | −0.015 | 0.173 | 0.004 | −0.012 | 0.042 | 0.012 |
| −yz | −0.009 | −0.016 | 0.013 | −0.173 | −0.003 | 0.013 | 0.042 | 0.012 |
| +xz | −0.004 | −0.009 | 0.026 | 0.003 | 0.169 | 0.013 | 0.041 | 0.012 |
| −xz | −0.004 | 0.002 | −0.032 | −0.003 | −0.167 | −0.011 | 0.039 | 0.012 |
| +xy | −0.016 | 0.042 | 0.000 | −0.014 | 0.014 | 0.160 | 0.039 | 0.023 |
| −xy | 0.000 | −0.068 | −0.005 | 0.011 | −0.013 | −0.158 | 0.037 | 0.045 |

Each column of the stiffness is the difference between two such stresses over 0.012. So C₁₁ = (0.486 − (−0.537))/0.012 = 85.3 GPa. Making the matrix symmetric and giving it the relaxed structure's symmetry changes no entry by more than 0.6 GPa.

| C (GPa) | xx | yy | zz | yz | xz | xy |
| --- | --- | --- | --- | --- | --- | --- |
| xx | 85.3 | 37.4 | 69.0 | 1.1 | −0.2 | −1.4 |
| yy | 37.4 | 90.5 | 65.2 | 2.2 | −1.2 | 8.5 |
| zz | 69.0 | 65.2 | 132.2 | −2.4 | 4.9 | 0.3 |
| yz | 1.1 | 2.2 | −2.4 | 28.8 | 0.6 | −2.0 |
| xz | −0.2 | −1.2 | 4.9 | 0.6 | 28.0 | 2.1 |
| xy | −1.4 | 8.5 | 0.3 | −2.0 | 2.1 | 26.5 |

Its least eigenvalue is 20.7 GPa, so it resists every strain. Its inverse is the compliance S, and one over the sum of S's upper left nine entries is the static bulk modulus under even pressure, 61.5 GPa.

#### Grüneisen parameters

The force constants were calculated again in each of the twelve strained cells. A mode with eigenvector e and angular frequency ω then has γᵢ = −⟨e|∂D/∂εᵢ|e⟩/(2ω²) = −∂ln ω/∂εᵢ, where D is the dynamical matrix, and its volume parameter is the mean of γ along x, y and z. The optical modes at Γ are these. Modes within 0.005 THz share their mean. No separate long-range electric term is added to the phonons, so the splitting of longitudinal from transverse optical modes is missing at Γ and rough near it.

| Mode | THz | Mostly | γ xx | γ yy | γ zz | γ volume |
| --- | --- | --- | --- | --- | --- | --- |
| 4 | 0.66 | Ag 91% | −1.25 | 3.33 | 32.64 | 11.57 |
| 5 | 0.97 | Ag 86% | 1.22 | 0.81 | 1.64 | 1.22 |
| 6 | 1.07 | Ag 70% | 5.92 | −0.56 | 7.22 | 4.19 |
| 7 | 1.25 | Ag 74% | 4.42 | 6.35 | 2.61 | 4.46 |
| 8 | 1.32 | Ag 76% | 1.94 | 0.70 | 0.58 | 1.07 |
| 9 | 1.33 | Ag 77% | 0.97 | 0.65 | 3.11 | 1.58 |
| 10 | 1.43 | Ag 70% | 5.56 | 1.95 | 5.38 | 4.30 |
| 11 | 1.45 | Ag 66% | 4.12 | 2.57 | 0.91 | 2.53 |
| 12 | 1.55 | Ag 67% | 0.98 | 0.72 | 1.38 | 1.03 |
| 13 | 1.65 | Ag 55% | 1.72 | 1.06 | 2.22 | 1.67 |
| 14 | 1.70 | Ag 68% | 3.68 | 2.81 | 1.63 | 2.71 |
| 15 | 1.82 | Ag 60% | 3.33 | 1.66 | 1.31 | 2.10 |
| 16 | 1.85 | Ag 67% | 5.43 | 5.89 | 4.20 | 5.17 |
| 17 | 1.93 | Zn 36% | 1.33 | −2.32 | 0.63 | −0.12 |
| 18 | 1.97 | Ag 55% | 1.64 | 0.62 | 1.01 | 1.09 |
| 19 | 2.04 | Zn 42% | 6.89 | 7.68 | 3.57 | 6.05 |
| 20 | 2.10 | Ag 56% | 0.43 | −0.82 | 1.71 | 0.44 |
| 21 | 2.14 | Zn 39% | 1.24 | 0.78 | 0.78 | 0.93 |
| 22 | 2.15 | Ag 49% | 2.80 | 2.27 | 0.43 | 1.83 |
| 23 | 2.23 | Ag 53% | 1.41 | 0.96 | 1.83 | 1.40 |
| 24 | 2.29 | Zn 36% | 1.91 | 2.01 | 1.83 | 1.91 |
| 25 | 2.35 | Ag 48% | 1.96 | 1.80 | 2.10 | 1.95 |
| 26 | 2.42 | Ag 42% | 1.38 | 1.01 | 1.12 | 1.17 |
| 27 | 2.44 | Zn 48% | 2.89 | 2.88 | 1.24 | 2.34 |
| 28 | 2.52 | Zn 49% | 2.82 | 2.59 | 1.94 | 2.45 |
| 29 | 2.57 | Zn 35% | 0.90 | 0.48 | 2.56 | 1.31 |
| 30 | 2.66 | Ag 37% | 0.82 | 0.44 | 0.57 | 0.61 |
| 31 | 2.73 | Ag 40% | 2.17 | 2.60 | 0.58 | 1.78 |
| 32 | 2.76 | Zn 38% | 0.13 | 0.10 | 0.63 | 0.29 |
| 33 | 2.82 | Zn 43% | −0.08 | −0.34 | 1.40 | 0.33 |
| 34 | 2.84 | Ag 46% | 2.60 | 1.72 | 1.58 | 1.97 |
| 35 | 2.94 | Zn 35% | 1.15 | 2.00 | 0.37 | 1.17 |
| 36 | 3.01 | Zn 39% | 1.73 | 1.80 | 0.53 | 1.35 |
| 37 | 3.06 | Zn 34% | 1.44 | 2.08 | 1.36 | 1.62 |
| 38 | 3.20 | Zn 34% | 0.76 | −0.40 | 0.47 | 0.28 |
| 39 | 3.22 | Zn 58% | 1.53 | 1.75 | 2.60 | 1.96 |
| 40 | 3.26 | Zn 44% | 0.52 | 0.42 | 0.88 | 0.61 |
| 41 | 3.27 | O 34% | 2.28 | 2.22 | 1.85 | 2.12 |
| 42 | 3.35 | Zn 35% | 1.88 | 1.48 | 0.52 | 1.30 |
| 43 | 3.46 | Zn 43% | 0.91 | 0.58 | −0.07 | 0.47 |
| 44 | 3.47 | Zn 46% | 0.87 | 0.38 | 0.35 | 0.54 |
| 45 | 3.55 | Zn 43% | 0.97 | 1.01 | 0.27 | 0.75 |
| 46 | 3.56 | Zn 33% | 1.28 | −0.29 | 1.02 | 0.67 |
| 47 | 3.68 | Ag 44% | 1.11 | 0.92 | 0.57 | 0.87 |
| 48 | 3.71 | Zn 49% | 3.42 | 1.42 | 2.78 | 2.54 |
| 49 | 3.76 | Ag 39% | 3.05 | 2.24 | 1.81 | 2.37 |
| 50 | 3.82 | Zn 44% | 0.89 | 0.73 | 0.57 | 0.73 |
| 51 | 3.92 | O 37% | 1.43 | 1.28 | 0.90 | 1.20 |
| 52 | 3.98 | Zn 45% | 1.04 | 0.97 | 0.71 | 0.91 |
| 53 | 4.07 | O 43% | 1.36 | 0.84 | 1.01 | 1.07 |
| 54 | 4.17 | Zn 34% | 1.22 | 1.00 | 0.39 | 0.87 |
| 55 | 4.20 | O 34% | 1.01 | −0.16 | 1.74 | 0.87 |
| 56 | 4.27 | O 36% | 0.26 | 0.22 | 0.73 | 0.40 |
| 57 | 4.36 | Zn 44% | 1.24 | 1.24 | 0.40 | 0.96 |
| 58 | 4.37 | Zn 38% | 1.31 | 1.27 | 0.71 | 1.10 |
| 59 | 4.45 | O 40% | 1.86 | 0.89 | 2.01 | 1.59 |
| 60 | 4.58 | Zn 52% | 1.11 | 0.83 | 1.27 | 1.07 |
| 61 | 4.64 | Zn 48% | 1.88 | 1.16 | 0.90 | 1.31 |
| 62 | 4.72 | Zn 40% | 1.60 | 1.09 | 0.94 | 1.21 |
| 63 | 4.78 | O 44% | 1.49 | 1.04 | 0.93 | 1.15 |
| 64 | 4.84 | O 46% | 1.09 | 0.10 | 0.25 | 0.48 |
| 65 | 4.90 | Zn 38% | 1.62 | 1.17 | 0.83 | 1.21 |
| 66 | 4.94 | O 53% | 0.48 | 0.07 | 0.10 | 0.22 |
| 67 | 4.97 | Zn 41% | 0.68 | 0.14 | 1.09 | 0.63 |
| 68 | 5.07 | O 55% | 1.42 | 1.61 | 1.31 | 1.44 |
| 69 | 5.12 | O 64% | 1.52 | 0.59 | −0.19 | 0.64 |
| 70 | 5.26 | O 45% | 1.25 | 1.02 | 1.15 | 1.14 |
| 71 | 5.38 | O 51% | 0.85 | 0.52 | 0.19 | 0.52 |
| 72 | 5.40 | O 39% | 1.18 | 1.35 | 0.84 | 1.12 |
| 73 | 5.48 | O 41% | 1.02 | 0.83 | 0.91 | 0.92 |
| 74 | 5.57 | O 50% | 0.55 | 0.16 | 0.35 | 0.35 |
| 75 | 5.61 | O 41% | 1.21 | 1.13 | 0.70 | 1.01 |
| 76 | 5.64 | O 45% | 1.03 | 0.94 | 0.64 | 0.87 |
| 77 | 5.78 | O 42% | 0.98 | 0.94 | 0.69 | 0.87 |
| 78 | 5.86 | O 48% | 1.20 | 0.82 | 0.88 | 0.97 |
| 79 | 6.00 | O 47% | 1.17 | 0.89 | 0.57 | 0.88 |
| 80 | 6.13 | O 57% | 0.55 | 0.16 | 0.61 | 0.44 |
| 81 | 6.20 | O 42% | 1.00 | 0.67 | 0.75 | 0.81 |
| 82 | 6.34 | Zn 45% | −0.03 | −0.48 | 0.87 | 0.12 |
| 83 | 6.35 | O 58% | 0.72 | 0.17 | 0.82 | 0.57 |
| 84 | 6.41 | O 39% | 0.61 | 0.38 | 0.73 | 0.57 |
| 85 | 6.68 | O 42% | 0.80 | 0.55 | 0.94 | 0.76 |
| 86 | 6.75 | O 48% | 0.92 | 1.01 | 0.78 | 0.90 |
| 87 | 6.89 | O 52% | 0.49 | 0.72 | 0.50 | 0.57 |
| 88 | 6.96 | O 54% | 0.96 | 1.16 | 0.62 | 0.91 |
| 89 | 7.06 | O 48% | 0.73 | 0.54 | 0.65 | 0.64 |
| 90 | 7.19 | O 49% | 0.97 | 1.21 | 0.73 | 0.97 |
| 91 | 7.23 | O 58% | 0.81 | 0.68 | 0.71 | 0.73 |
| 92 | 7.33 | Zn 57% | 0.52 | 1.13 | 0.98 | 0.88 |
| 93 | 7.43 | O 61% | 0.80 | 0.72 | 0.68 | 0.73 |
| 94 | 7.46 | O 41% | 0.83 | 0.66 | 1.05 | 0.85 |
| 95 | 7.62 | O 55% | 0.58 | 0.33 | 1.21 | 0.71 |
| 96 | 7.75 | O 47% | 0.51 | 0.41 | 0.51 | 0.48 |
| 97 | 7.76 | O 42% | 0.59 | 0.79 | 0.80 | 0.73 |
| 98 | 7.87 | O 59% | 1.00 | 0.64 | 0.94 | 0.86 |
| 99 | 8.04 | O 67% | 0.88 | 0.74 | 0.92 | 0.85 |
| 100 | 8.16 | O 61% | 0.76 | 0.25 | 0.89 | 0.63 |
| 101 | 8.40 | O 66% | 0.42 | 0.64 | 0.47 | 0.51 |
| 102 | 8.55 | O 52% | 0.78 | 0.82 | 0.57 | 0.73 |
| 103 | 8.69 | O 63% | 0.09 | 0.11 | 0.67 | 0.29 |
| 104 | 8.78 | O 72% | 0.13 | 0.09 | 0.53 | 0.25 |
| 105 | 8.93 | O 70% | 0.69 | 0.64 | 0.35 | 0.56 |
| 106 | 9.17 | O 71% | 0.23 | 0.14 | 0.52 | 0.30 |
| 107 | 9.27 | O 77% | 0.67 | 0.58 | 1.10 | 0.78 |
| 108 | 9.41 | O 66% | 0.24 | 0.11 | 0.18 | 0.18 |
| 109 | 9.65 | O 82% | 0.67 | 0.80 | 0.28 | 0.58 |
| 110 | 9.80 | O 80% | 0.43 | 0.57 | 0.75 | 0.59 |
| 111 | 9.96 | O 73% | 0.30 | 0.60 | 0.60 | 0.50 |
| 112 | 10.04 | O 83% | 0.20 | −0.08 | 0.31 | 0.15 |
| 113 | 10.17 | O 78% | 0.43 | 0.26 | 0.54 | 0.41 |
| 114 | 10.24 | O 80% | −0.10 | −0.29 | 0.56 | 0.06 |
| 115 | 10.37 | O 86% | 0.42 | 0.21 | 0.28 | 0.30 |
| 116 | 10.65 | O 80% | −0.77 | −0.89 | 0.59 | −0.36 |
| 117 | 10.78 | O 68% | 0.33 | 0.19 | 0.30 | 0.27 |
| 118 | 10.85 | O 74% | 0.39 | 0.58 | 0.91 | 0.62 |
| 119 | 11.08 | O 76% | 0.13 | −0.03 | 0.27 | 0.12 |
| 120 | 11.29 | O 80% | 0.13 | −0.06 | 0.51 | 0.19 |
| 121 | 11.44 | O 79% | 0.22 | 0.07 | 0.32 | 0.20 |
| 122 | 11.51 | O 79% | 0.09 | 0.04 | 0.69 | 0.27 |
| 123 | 11.65 | O 75% | 0.42 | −0.22 | 0.23 | 0.14 |
| 124 | 11.78 | O 79% | 0.41 | 0.22 | 0.50 | 0.38 |
| 125 | 11.89 | O 81% | 0.28 | 0.15 | 0.62 | 0.35 |
| 126 | 12.09 | O 79% | 0.37 | −0.26 | 0.62 | 0.24 |
| 127 | 12.13 | O 82% | 0.15 | −0.28 | 0.47 | 0.11 |
| 128 | 12.32 | O 82% | 0.29 | 0.14 | 0.76 | 0.40 |
| 129 | 12.54 | O 86% | 0.54 | 0.22 | 0.70 | 0.48 |
| 130 | 12.76 | O 92% | 0.45 | 0.34 | 0.47 | 0.42 |
| 131 | 13.03 | O 84% | 0.19 | 0.12 | 0.26 | 0.19 |
| 132 | 13.13 | O 83% | 0.18 | 0.17 | 0.24 | 0.20 |
| 133 | 13.39 | O 92% | 0.25 | 0.23 | 0.75 | 0.41 |
| 134 | 13.40 | O 86% | 0.00 | 0.17 | 0.57 | 0.25 |
| 135 | 13.47 | O 85% | 0.16 | 0.06 | 0.57 | 0.26 |
| 136 | 13.57 | O 83% | 0.18 | 0.15 | 0.66 | 0.33 |
| 137 | 13.69 | O 87% | 0.37 | 0.31 | 0.90 | 0.53 |
| 138 | 13.86 | O 87% | 0.19 | 0.08 | 0.61 | 0.29 |
| 139 | 13.90 | O 87% | 0.31 | 0.30 | 0.65 | 0.42 |
| 140 | 14.05 | O 85% | 0.28 | 0.16 | 0.67 | 0.37 |
| 141 | 14.07 | O 86% | 0.23 | 0.01 | 0.84 | 0.36 |
| 142 | 14.29 | O 86% | 0.05 | 0.04 | 0.71 | 0.27 |
| 143 | 14.39 | O 88% | 0.33 | 0.43 | 0.60 | 0.46 |
| 144 | 14.52 | O 88% | 0.28 | 0.04 | 0.85 | 0.39 |
| 145 | 14.71 | O 87% | 0.05 | −0.47 | 1.08 | 0.22 |
| 146 | 14.85 | O 86% | 0.40 | 0.25 | 0.87 | 0.51 |
| 147 | 14.95 | O 85% | 0.45 | 0.41 | 0.64 | 0.50 |
| 148 | 15.21 | O 84% | 0.32 | 0.14 | 0.81 | 0.42 |
| 149 | 15.37 | O 89% | 0.26 | 0.02 | 0.72 | 0.33 |
| 150 | 15.46 | O 88% | 0.25 | 0.09 | 0.71 | 0.35 |
| 151 | 15.74 | O 89% | 0.65 | 0.18 | 0.96 | 0.60 |
| 152 | 15.79 | O 89% | 0.43 | −0.06 | 0.81 | 0.40 |
| 153 | 15.96 | O 88% | 0.36 | −0.09 | 0.98 | 0.42 |
| 154 | 16.08 | O 88% | 0.26 | −0.31 | 0.79 | 0.25 |
| 155 | 16.57 | O 90% | 0.38 | 0.00 | 0.81 | 0.40 |
| 156 | 16.93 | O 90% | 0.57 | 0.25 | 0.63 | 0.48 |
| 157 | 16.99 | O 93% | 0.48 | 0.35 | 1.26 | 0.70 |
| 158 | 18.61 | O 92% | 0.80 | 0.74 | 1.53 | 1.02 |
| 159 | 18.80 | O 92% | 1.25 | 1.77 | 1.47 | 1.50 |
| 160 | 19.22 | O 91% | 1.16 | 1.62 | 1.77 | 1.52 |
| 161 | 22.56 | O 83% | 0.23 | 0.00 | 0.29 | 0.17 |
| 162 | 23.51 | O 85% | 0.48 | 0.25 | 0.89 | 0.54 |
| 163 | 23.71 | O 83% | −0.04 | 0.07 | 0.54 | 0.19 |
| 164 | 23.85 | O 81% | 0.31 | 0.34 | 0.71 | 0.46 |
| 165 | 24.02 | O 84% | 0.22 | 0.38 | 0.25 | 0.28 |
| 166 | 24.11 | O 86% | −0.18 | 0.01 | 0.39 | 0.07 |
| 167 | 24.20 | O 84% | 0.28 | 0.53 | 0.44 | 0.42 |
| 168 | 24.23 | O 83% | 0.24 | 0.36 | 0.42 | 0.34 |
| 169 | 24.41 | O 85% | 0.38 | 0.51 | 0.49 | 0.46 |
| 170 | 24.55 | O 84% | 0.16 | 0.17 | 0.59 | 0.31 |
| 171 | 24.60 | O 88% | 0.32 | 0.35 | 0.63 | 0.44 |
| 172 | 24.74 | O 85% | 0.18 | 0.17 | 0.56 | 0.30 |
| 173 | 24.83 | O 84% | 0.36 | 0.40 | 0.53 | 0.43 |
| 174 | 24.88 | O 84% | 0.42 | 0.64 | 0.15 | 0.40 |
| 175 | 25.14 | O 88% | 0.42 | 0.54 | 0.47 | 0.48 |
| 176 | 25.16 | O 89% | 0.33 | 0.43 | 0.44 | 0.40 |
| 177 | 25.39 | O 87% | 0.10 | 0.18 | 0.49 | 0.26 |
| 178 | 25.45 | O 87% | 0.14 | 0.35 | 0.53 | 0.34 |
| 179 | 25.63 | O 88% | 0.26 | 0.42 | 0.32 | 0.33 |
| 180 | 25.74 | O 88% | 0.33 | 0.45 | 0.39 | 0.39 |
| 181 | 25.80 | O 94% | 0.28 | 0.35 | 0.44 | 0.36 |
| 182 | 25.92 | O 90% | 0.28 | 0.43 | 0.53 | 0.41 |
| 183 | 25.96 | O 89% | 0.20 | 0.36 | 0.55 | 0.37 |
| 184 | 26.12 | O 84% | 0.40 | 0.41 | 0.61 | 0.48 |
| 185 | 26.15 | O 89% | 0.38 | 0.42 | 0.86 | 0.55 |
| 186 | 26.22 | O 87% | 0.20 | 0.35 | 0.52 | 0.36 |
| 187 | 26.39 | O 86% | 0.33 | 0.28 | 0.56 | 0.39 |
| 188 | 26.54 | O 86% | 0.34 | 0.38 | 0.71 | 0.48 |
| 189 | 26.60 | O 89% | 0.15 | 0.20 | 0.49 | 0.28 |
| 190 | 26.90 | O 85% | 0.30 | 0.39 | 0.58 | 0.42 |
| 191 | 27.06 | O 82% | 0.24 | 0.35 | 0.51 | 0.37 |
| 192 | 27.46 | O 84% | 0.22 | 0.13 | 0.47 | 0.27 |

Over the whole mesh, with the branches numbered by frequency at each wave vector:

| Branch | Range (THz) | Mean γ | Its standard deviation | Heat capacity at 300 K (k) | Mostly |
| --- | --- | --- | --- | --- | --- |
| 1 | 0.10 to 0.66 | 10.83 | 4.09 | 0.999 | Ag 80% |
| 2 | 0.29 to 0.89 | 3.37 | 1.57 | 0.999 | Ag 67% |
| 3 | 0.49 to 1.08 | 4.47 | 2.54 | 0.998 | Ag 64% |
| 4 | 0.68 to 1.19 | 2.55 | 1.42 | 0.998 | Ag 65% |
| 5 | 0.97 to 1.25 | 2.44 | 0.99 | 0.997 | Ag 63% |
| 6 | 1.08 to 1.35 | 2.33 | 0.93 | 0.997 | Ag 63% |
| 7 | 1.16 to 1.42 | 1.88 | 0.99 | 0.996 | Ag 65% |
| 8 | 1.30 to 1.46 | 2.00 | 0.72 | 0.996 | Ag 68% |
| 9 | 1.33 to 1.53 | 2.01 | 0.79 | 0.996 | Ag 66% |
| 10 | 1.41 to 1.60 | 2.46 | 0.96 | 0.995 | Ag 62% |
| 11 | 1.45 to 1.63 | 2.34 | 0.98 | 0.995 | Ag 66% |
| 12 | 1.53 to 1.68 | 1.98 | 0.94 | 0.994 | Ag 64% |
| 13 | 1.61 to 1.73 | 2.08 | 0.74 | 0.994 | Ag 62% |
| 14 | 1.67 to 1.78 | 2.26 | 0.69 | 0.994 | Ag 60% |
| 15 | 1.72 to 1.86 | 2.56 | 0.94 | 0.993 | Ag 57% |
| 16 | 1.79 to 1.93 | 2.85 | 1.09 | 0.993 | Ag 52% |
| 17 | 1.85 to 1.96 | 3.07 | 1.17 | 0.992 | Ag 51% |
| 18 | 1.91 to 2.03 | 2.58 | 0.90 | 0.992 | Ag 48% |
| 19 | 1.97 to 2.09 | 2.32 | 0.90 | 0.991 | Ag 48% |
| 20 | 2.03 to 2.12 | 2.37 | 0.78 | 0.991 | Ag 48% |
| 21 | 2.10 to 2.18 | 1.97 | 0.67 | 0.990 | Ag 48% |
| 22 | 2.16 to 2.26 | 1.73 | 0.56 | 0.990 | Ag 46% |
| 23 | 2.21 to 2.33 | 1.67 | 0.51 | 0.989 | Ag 42% |
| 24 | 2.27 to 2.38 | 1.76 | 0.57 | 0.989 | Ag 40% |
| 25 | 2.32 to 2.43 | 1.63 | 0.46 | 0.988 | Ag 39% |
| 26 | 2.39 to 2.50 | 1.64 | 0.50 | 0.987 | Ag 35% |
| 27 | 2.43 to 2.55 | 1.59 | 0.42 | 0.987 | Ag 35% |
| 28 | 2.49 to 2.60 | 1.44 | 0.51 | 0.986 | Ag 35% |
| 29 | 2.54 to 2.66 | 1.27 | 0.40 | 0.986 | Zn 36% |
| 30 | 2.59 to 2.72 | 1.21 | 0.46 | 0.985 | Zn 36% |
| 31 | 2.65 to 2.77 | 1.14 | 0.49 | 0.984 | Zn 37% |
| 32 | 2.71 to 2.85 | 1.16 | 0.43 | 0.984 | Zn 36% |
| 33 | 2.78 to 2.91 | 1.23 | 0.32 | 0.983 | Zn 36% |
| 34 | 2.85 to 2.96 | 1.15 | 0.36 | 0.982 | Zn 35% |
| 35 | 2.91 to 3.04 | 1.09 | 0.34 | 0.981 | Zn 37% |
| 36 | 2.97 to 3.10 | 1.08 | 0.38 | 0.981 | Zn 36% |
| 37 | 3.03 to 3.17 | 1.11 | 0.43 | 0.980 | Zn 37% |
| 38 | 3.08 to 3.24 | 1.00 | 0.33 | 0.979 | Zn 39% |
| 39 | 3.17 to 3.29 | 1.22 | 0.41 | 0.978 | Zn 39% |
| 40 | 3.21 to 3.36 | 1.13 | 0.34 | 0.977 | Zn 40% |
| 41 | 3.28 to 3.42 | 1.07 | 0.34 | 0.976 | Zn 38% |
| 42 | 3.34 to 3.47 | 1.09 | 0.37 | 0.976 | Zn 37% |
| 43 | 3.40 to 3.52 | 1.16 | 0.36 | 0.975 | Zn 34% |
| 44 | 3.45 to 3.57 | 1.13 | 0.35 | 0.974 | Zn 34% |
| 45 | 3.52 to 3.64 | 1.14 | 0.30 | 0.973 | Zn 35% |
| 46 | 3.58 to 3.69 | 1.17 | 0.29 | 0.972 | Zn 35% |
| 47 | 3.63 to 3.74 | 1.20 | 0.32 | 0.972 | Zn 35% |
| 48 | 3.69 to 3.81 | 1.17 | 0.24 | 0.971 | Zn 37% |
| 49 | 3.74 to 3.88 | 1.22 | 0.32 | 0.970 | Zn 37% |
| 50 | 3.80 to 3.92 | 1.13 | 0.26 | 0.969 | Zn 39% |
| 51 | 3.87 to 4.01 | 1.16 | 0.26 | 0.968 | Zn 38% |
| 52 | 3.91 to 4.06 | 1.14 | 0.28 | 0.967 | Zn 37% |
| 53 | 3.97 to 4.15 | 1.11 | 0.24 | 0.966 | Zn 38% |
| 54 | 4.04 to 4.20 | 1.07 | 0.24 | 0.965 | Zn 37% |
| 55 | 4.10 to 4.27 | 1.05 | 0.28 | 0.963 | Zn 38% |
| 56 | 4.17 to 4.34 | 0.91 | 0.25 | 0.962 | Zn 38% |
| 57 | 4.25 to 4.42 | 1.05 | 0.22 | 0.961 | Zn 37% |
| 58 | 4.30 to 4.50 | 1.06 | 0.21 | 0.960 | Zn 38% |
| 59 | 4.38 to 4.56 | 1.08 | 0.21 | 0.958 | Zn 38% |
| 60 | 4.45 to 4.61 | 1.02 | 0.26 | 0.957 | Zn 40% |
| 61 | 4.55 to 4.68 | 0.97 | 0.23 | 0.956 | Zn 42% |
| 62 | 4.62 to 4.77 | 1.04 | 0.18 | 0.954 | Zn 39% |
| 63 | 4.68 to 4.87 | 1.05 | 0.21 | 0.953 | O 38% |
| 64 | 4.76 to 4.92 | 0.93 | 0.19 | 0.951 | O 41% |
| 65 | 4.83 to 4.97 | 0.95 | 0.19 | 0.950 | O 43% |
| 66 | 4.92 to 5.06 | 0.91 | 0.18 | 0.949 | O 42% |
| 67 | 4.97 to 5.13 | 0.87 | 0.25 | 0.947 | O 45% |
| 68 | 5.04 to 5.20 | 0.87 | 0.23 | 0.946 | O 47% |
| 69 | 5.11 to 5.26 | 0.82 | 0.22 | 0.945 | O 49% |
| 70 | 5.18 to 5.33 | 0.74 | 0.22 | 0.943 | O 47% |
| 71 | 5.27 to 5.41 | 0.64 | 0.21 | 0.941 | O 47% |
| 72 | 5.34 to 5.49 | 0.78 | 0.18 | 0.940 | O 48% |
| 73 | 5.41 to 5.57 | 0.83 | 0.17 | 0.938 | O 48% |
| 74 | 5.49 to 5.63 | 0.81 | 0.18 | 0.937 | O 49% |
| 75 | 5.54 to 5.70 | 0.79 | 0.18 | 0.935 | O 49% |
| 76 | 5.60 to 5.85 | 0.83 | 0.17 | 0.933 | O 50% |
| 77 | 5.67 to 5.95 | 0.86 | 0.16 | 0.931 | O 50% |
| 78 | 5.79 to 6.02 | 0.87 | 0.15 | 0.929 | O 49% |
| 79 | 5.91 to 6.11 | 0.78 | 0.18 | 0.927 | O 49% |
| 80 | 5.99 to 6.26 | 0.74 | 0.20 | 0.924 | O 45% |
| 81 | 6.11 to 6.34 | 0.74 | 0.23 | 0.921 | O 41% |
| 82 | 6.26 to 6.41 | 0.61 | 0.25 | 0.919 | O 41% |
| 83 | 6.33 to 6.51 | 0.71 | 0.20 | 0.916 | O 45% |
| 84 | 6.42 to 6.63 | 0.67 | 0.17 | 0.914 | O 42% |
| 85 | 6.55 to 6.75 | 0.80 | 0.19 | 0.911 | O 45% |
| 86 | 6.71 to 6.86 | 0.87 | 0.16 | 0.907 | O 49% |
| 87 | 6.79 to 6.95 | 0.80 | 0.14 | 0.905 | O 48% |
| 88 | 6.89 to 7.06 | 0.83 | 0.11 | 0.902 | O 49% |
| 89 | 7.01 to 7.15 | 0.85 | 0.11 | 0.899 | O 51% |
| 90 | 7.13 to 7.28 | 0.83 | 0.12 | 0.896 | O 52% |
| 91 | 7.22 to 7.39 | 0.78 | 0.12 | 0.894 | O 52% |
| 92 | 7.28 to 7.46 | 0.76 | 0.12 | 0.892 | O 51% |
| 93 | 7.35 to 7.55 | 0.79 | 0.12 | 0.889 | O 48% |
| 94 | 7.47 to 7.64 | 0.79 | 0.11 | 0.887 | O 52% |
| 95 | 7.56 to 7.76 | 0.74 | 0.08 | 0.884 | O 51% |
| 96 | 7.64 to 7.81 | 0.69 | 0.09 | 0.881 | O 49% |
| 97 | 7.75 to 7.89 | 0.70 | 0.13 | 0.879 | O 53% |
| 98 | 7.84 to 8.03 | 0.62 | 0.12 | 0.876 | O 55% |
| 99 | 8.03 to 8.22 | 0.59 | 0.11 | 0.871 | O 59% |
| 100 | 8.11 to 8.29 | 0.56 | 0.14 | 0.868 | O 59% |
| 101 | 8.25 to 8.43 | 0.56 | 0.12 | 0.864 | O 59% |
| 102 | 8.36 to 8.60 | 0.68 | 0.13 | 0.860 | O 62% |
| 103 | 8.53 to 8.76 | 0.48 | 0.18 | 0.855 | O 68% |
| 104 | 8.72 to 8.88 | 0.31 | 0.09 | 0.850 | O 65% |
| 105 | 8.89 to 9.07 | 0.38 | 0.13 | 0.844 | O 71% |
| 106 | 9.09 to 9.24 | 0.43 | 0.08 | 0.838 | O 73% |
| 107 | 9.23 to 9.36 | 0.51 | 0.14 | 0.834 | O 73% |
| 108 | 9.40 to 9.51 | 0.36 | 0.09 | 0.830 | O 72% |
| 109 | 9.60 to 9.67 | 0.54 | 0.07 | 0.823 | O 83% |
| 110 | 9.66 to 9.83 | 0.48 | 0.14 | 0.820 | O 80% |
| 111 | 9.82 to 10.00 | 0.34 | 0.11 | 0.814 | O 77% |
| 112 | 9.91 to 10.12 | 0.30 | 0.11 | 0.811 | O 80% |
| 113 | 10.04 to 10.23 | 0.38 | 0.10 | 0.807 | O 79% |
| 114 | 10.15 to 10.33 | 0.38 | 0.17 | 0.804 | O 82% |
| 115 | 10.31 to 10.45 | 0.16 | 0.14 | 0.798 | O 79% |
| 116 | 10.61 to 10.68 | −0.20 | 0.20 | 0.790 | O 79% |
| 117 | 10.67 to 10.82 | 0.40 | 0.20 | 0.786 | O 74% |
| 118 | 10.79 to 10.93 | 0.27 | 0.18 | 0.782 | O 71% |
| 119 | 10.95 to 11.14 | 0.16 | 0.04 | 0.776 | O 75% |
| 120 | 11.23 to 11.32 | 0.18 | 0.04 | 0.768 | O 79% |
| 121 | 11.33 to 11.51 | 0.06 | 0.09 | 0.763 | O 79% |
| 122 | 11.50 to 11.63 | 0.23 | 0.07 | 0.758 | O 79% |
| 123 | 11.58 to 11.76 | 0.18 | 0.05 | 0.754 | O 79% |
| 124 | 11.77 to 11.92 | 0.31 | 0.07 | 0.748 | O 79% |
| 125 | 11.90 to 12.08 | 0.27 | 0.06 | 0.742 | O 81% |
| 126 | 12.07 to 12.21 | 0.31 | 0.04 | 0.737 | O 81% |
| 127 | 12.12 to 12.34 | 0.29 | 0.06 | 0.734 | O 81% |
| 128 | 12.26 to 12.56 | 0.27 | 0.06 | 0.728 | O 82% |
| 129 | 12.56 to 12.81 | 0.44 | 0.04 | 0.718 | O 87% |
| 130 | 12.78 to 12.98 | 0.48 | 0.04 | 0.710 | O 90% |
| 131 | 13.04 to 13.20 | 0.22 | 0.07 | 0.702 | O 85% |
| 132 | 13.14 to 13.32 | 0.27 | 0.07 | 0.697 | O 86% |
| 133 | 13.28 to 13.44 | 0.29 | 0.07 | 0.693 | O 87% |
| 134 | 13.40 to 13.56 | 0.27 | 0.04 | 0.689 | O 86% |
| 135 | 13.46 to 13.71 | 0.35 | 0.06 | 0.685 | O 87% |
| 136 | 13.56 to 13.76 | 0.38 | 0.09 | 0.681 | O 87% |
| 137 | 13.66 to 13.82 | 0.38 | 0.10 | 0.678 | O 86% |
| 138 | 13.81 to 13.99 | 0.36 | 0.08 | 0.674 | O 86% |
| 139 | 13.91 to 14.10 | 0.43 | 0.08 | 0.669 | O 87% |
| 140 | 14.05 to 14.20 | 0.40 | 0.06 | 0.665 | O 86% |
| 141 | 14.10 to 14.27 | 0.39 | 0.07 | 0.661 | O 87% |
| 142 | 14.27 to 14.42 | 0.41 | 0.08 | 0.657 | O 87% |
| 143 | 14.35 to 14.49 | 0.39 | 0.08 | 0.654 | O 88% |
| 144 | 14.46 to 14.65 | 0.38 | 0.06 | 0.650 | O 88% |
| 145 | 14.60 to 14.83 | 0.28 | 0.09 | 0.643 | O 86% |
| 146 | 14.77 to 14.99 | 0.47 | 0.08 | 0.637 | O 87% |
| 147 | 14.87 to 15.20 | 0.37 | 0.06 | 0.631 | O 87% |
| 148 | 15.10 to 15.37 | 0.40 | 0.06 | 0.624 | O 87% |
| 149 | 15.16 to 15.47 | 0.46 | 0.10 | 0.619 | O 87% |
| 150 | 15.44 to 15.62 | 0.37 | 0.07 | 0.613 | O 89% |
| 151 | 15.66 to 15.79 | 0.45 | 0.06 | 0.605 | O 88% |
| 152 | 15.80 to 16.01 | 0.40 | 0.06 | 0.598 | O 88% |
| 153 | 15.95 to 16.11 | 0.40 | 0.05 | 0.594 | O 89% |
| 154 | 16.09 to 16.36 | 0.39 | 0.09 | 0.588 | O 88% |
| 155 | 16.44 to 16.59 | 0.42 | 0.03 | 0.576 | O 91% |
| 156 | 16.89 to 16.98 | 0.52 | 0.06 | 0.561 | O 91% |
| 157 | 16.98 to 17.23 | 0.64 | 0.05 | 0.556 | O 92% |
| 158 | 18.62 to 18.73 | 1.03 | 0.04 | 0.499 | O 92% |
| 159 | 18.80 to 19.23 | 1.36 | 0.06 | 0.491 | O 91% |
| 160 | 19.05 to 19.27 | 1.64 | 0.05 | 0.483 | O 92% |
| 161 | 22.57 to 22.71 | 0.18 | 0.01 | 0.370 | O 83% |
| 162 | 23.51 to 23.62 | 0.53 | 0.02 | 0.343 | O 84% |
| 163 | 23.67 to 23.84 | 0.22 | 0.03 | 0.339 | O 84% |
| 164 | 23.83 to 24.01 | 0.41 | 0.07 | 0.333 | O 82% |
| 165 | 24.00 to 24.11 | 0.31 | 0.08 | 0.330 | O 84% |
| 166 | 24.11 to 24.22 | 0.25 | 0.11 | 0.327 | O 85% |
| 167 | 24.18 to 24.33 | 0.31 | 0.08 | 0.324 | O 84% |
| 168 | 24.25 to 24.44 | 0.36 | 0.04 | 0.321 | O 84% |
| 169 | 24.40 to 24.50 | 0.39 | 0.04 | 0.319 | O 85% |
| 170 | 24.49 to 24.65 | 0.37 | 0.04 | 0.315 | O 85% |
| 171 | 24.56 to 24.73 | 0.35 | 0.03 | 0.313 | O 85% |
| 172 | 24.72 to 24.86 | 0.40 | 0.04 | 0.310 | O 85% |
| 173 | 24.75 to 24.97 | 0.37 | 0.04 | 0.308 | O 86% |
| 174 | 24.90 to 25.10 | 0.42 | 0.03 | 0.303 | O 88% |
| 175 | 25.11 to 25.21 | 0.42 | 0.04 | 0.300 | O 87% |
| 176 | 25.17 to 25.42 | 0.40 | 0.07 | 0.297 | O 86% |
| 177 | 25.39 to 25.52 | 0.25 | 0.07 | 0.293 | O 87% |
| 178 | 25.47 to 25.62 | 0.40 | 0.04 | 0.290 | O 88% |
| 179 | 25.63 to 25.73 | 0.36 | 0.04 | 0.287 | O 89% |
| 180 | 25.74 to 25.81 | 0.38 | 0.04 | 0.284 | O 90% |
| 181 | 25.79 to 25.91 | 0.38 | 0.06 | 0.283 | O 91% |
| 182 | 25.86 to 25.97 | 0.38 | 0.04 | 0.281 | O 89% |
| 183 | 25.92 to 26.07 | 0.38 | 0.05 | 0.279 | O 89% |
| 184 | 26.07 to 26.20 | 0.43 | 0.05 | 0.276 | O 87% |
| 185 | 26.13 to 26.28 | 0.44 | 0.04 | 0.274 | O 86% |
| 186 | 26.22 to 26.44 | 0.40 | 0.04 | 0.270 | O 86% |
| 187 | 26.38 to 26.53 | 0.38 | 0.05 | 0.268 | O 86% |
| 188 | 26.48 to 26.68 | 0.38 | 0.06 | 0.265 | O 86% |
| 189 | 26.61 to 26.85 | 0.34 | 0.05 | 0.261 | O 86% |
| 190 | 26.82 to 27.09 | 0.41 | 0.04 | 0.256 | O 85% |
| 191 | 26.92 to 27.51 | 0.44 | 0.03 | 0.251 | O 83% |
| 192 | 27.36 to 27.91 | 0.29 | 0.05 | 0.243 | O 84% |

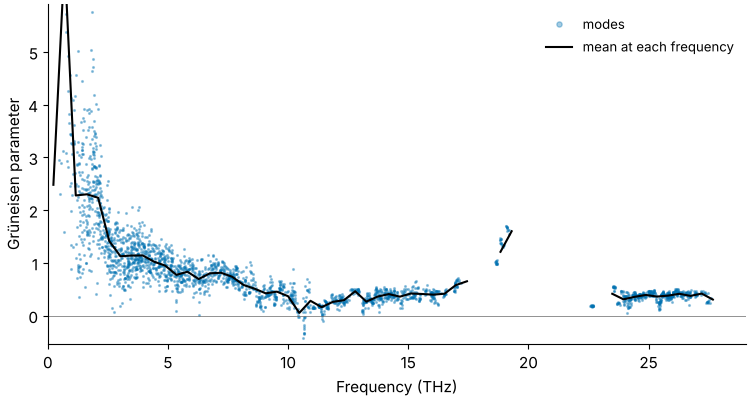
The volume Grüneisen parameters of 2,500 modes of F2-2 picked at random from the mesh, of which 23 lie outside the plot. A positive one softens as the crystal swells. Modes with a negative one hold 0.8% of the heat capacity at 300 K.

#### Expansion to first order

Warming at a fixed cell builds up a thermal pressure, positive in compression, whose slope with temperature is Σ c·γᵢ/V over the modes, where c is a mode's heat capacity. Letting the cell yield turns that into α = S·Σ c·γ/V. At 300 K, Cv = 2.3080 k per atom and V = 12.614 Å³ per atom, so Cv/V = 2.5262 MPa/K.

| Direction | γ, weighted by heat capacity | Thermal pressure's slope (MPa/K) | α (10⁻⁶/K) |
| --- | --- | --- | --- |
| xx | 1.150 | 2.906 | 27.30 |
| yy | 0.839 | 2.120 | 8.39 |
| zz | 1.181 | 2.984 | 3.97 |
| yz | 0.057 | 0.145 | 4.20 |
| xz | 0.092 | 0.232 | 7.37 |
| xy | 0.116 | 0.292 | 9.49 |

The first three add up to a volume coefficient of 39.7×10⁻⁶/K, and the shears are engineering strains. The tensor's principal values are 3.0, 7.6, 29.1×10⁻⁶/K. Zero-point motion alone swells the static cell by 0.57% in volume. The heat capacity at constant pressure adds T·V·α·C·α, which is 0.0313 k per atom at 300 K.

| T (K) | γ = αBV/Cv | α along a (10⁻⁶/K) | along b | along c | α volume | Volume over the static one (%) | Cp (J/(K mol of atoms)) |
| --- | --- | --- | --- | --- | --- | --- | --- |
| 30 | 2.025 | 6.46 | 0.13 | 4.35 | 11.31 | 0.585 | 2.611 |
| 40 | 1.876 | 10.39 | 1.70 | 3.38 | 15.85 | 0.599 | 3.952 |
| 50 | 1.753 | 13.58 | 3.05 | 2.53 | 19.55 | 0.617 | 5.220 |
| 75 | 1.536 | 19.05 | 5.49 | 1.16 | 26.09 | 0.674 | 7.961 |
| 100 | 1.387 | 22.19 | 6.87 | 0.68 | 30.12 | 0.745 | 10.187 |
| 125 | 1.278 | 24.04 | 7.57 | 0.76 | 32.76 | 0.824 | 12.037 |
| 150 | 1.196 | 25.17 | 7.90 | 1.13 | 34.59 | 0.908 | 13.600 |
| 200 | 1.083 | 26.39 | 8.11 | 2.10 | 37.01 | 1.088 | 16.099 |
| 250 | 1.012 | 26.98 | 8.15 | 3.03 | 38.57 | 1.277 | 17.993 |
| 300 | 0.965 | 27.30 | 8.16 | 3.78 | 39.66 | 1.473 | 19.450 |
| 350 | 0.932 | 27.50 | 8.17 | 4.37 | 40.47 | 1.673 | 20.578 |
| 400 | 0.909 | 27.62 | 8.19 | 4.83 | 41.07 | 1.877 | 21.460 |
| 450 | 0.892 | 27.70 | 8.20 | 5.19 | 41.52 | 2.083 | 22.157 |
| 500 | 0.880 | 27.76 | 8.22 | 5.47 | 41.88 | 2.292 | 22.717 |
| 600 | 0.862 | 27.84 | 8.24 | 5.87 | 42.38 | 2.714 | 23.550 |
| 700 | 0.851 | 27.88 | 8.26 | 6.13 | 42.71 | 3.139 | 24.138 |
| 800 | 0.844 | 27.91 | 8.28 | 6.31 | 42.94 | 3.567 | 24.576 |
| 900 | 0.839 | 27.93 | 8.29 | 6.44 | 43.10 | 3.998 | 24.919 |
| 1000 | 0.835 | 27.94 | 8.30 | 6.53 | 43.21 | 4.429 | 25.200 |

Under 30 K the mesh is too coarse for the few modes that count.

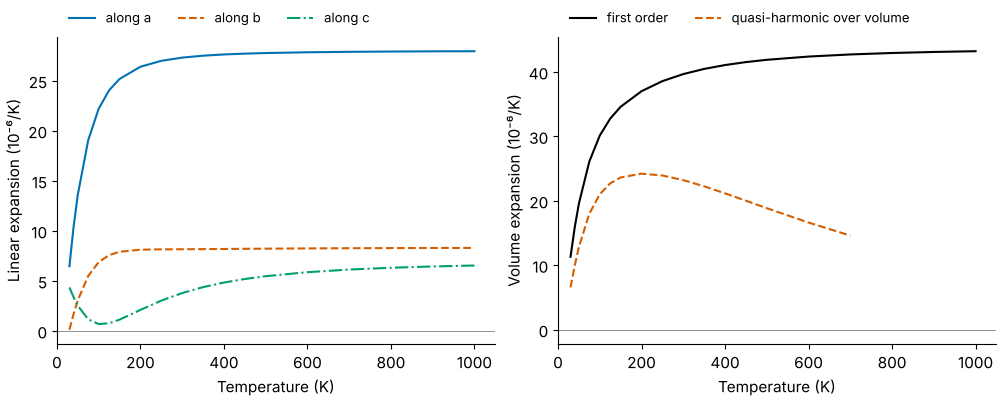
The coefficients of thermal expansion of F2-2, along the conventional cell's axes to first order (left) and of its volume (right). The quasi-harmonic curve ends where its least free energy leaves the volumes in the fit, or at 1,000 K.

#### The quasi-harmonic approximation over volume

At each of these volumes the cell's shape and the atoms were relaxed in the static potential, and the phonons were calculated again. Energies are in meV per atom, the static one being measured from the static minimum.

| Change (%) | Volume (Å³/atom) | Static energy | Static pressure (GPa) | Lowest mode (THz) | Mean (THz) | Phonons' free energy at 0 K | 300 K | 600 K | 900 K | In the fit |
| --- | --- | --- | --- | --- | --- | --- | --- | --- | --- | --- |
| −3.5 | 12.173 | 3.82 | 3.009 | 0.15 | 10.614 | 65.85 | 28.19 | −70.97 | −206.72 | yes |
| −2.0 | 12.362 | 1.14 | 1.553 | 0.14 | 10.504 | 65.16 | 26.79 | −73.45 | −210.35 | yes |
| −1.0 | 12.488 | 0.27 | 0.696 | 0.12 | 10.436 | 64.74 | 25.78 | −75.29 | −213.04 | yes |
| 0.0 | 12.614 | 0.00 | 0.000 | 0.12 | 10.387 | 64.44 | 25.09 | −76.54 | −214.88 | yes |
| 1.0 | 12.740 | 0.22 | −0.519 | 0.10 | 10.350 | 64.21 | 24.49 | −77.65 | −216.52 | yes |
| 2.0 | 12.866 | 0.70 | −0.692 | 0.09 | 10.349 | 64.20 | 24.38 | −77.89 | −216.88 | yes |
| 3.5 | 13.055 | 1.80 | −1.204 | 0.04i | 10.315 | 63.99 | 23.79 | −78.99 | −218.51 | no |
| 5.0 | 13.245 | 3.33 | −1.302 | 0.09i | 10.316 | 63.99 | 23.14 | −80.35 | −220.57 | no |
| 7.0 | 13.497 | 5.75 | −1.834 | 0.05 | 10.286 | 63.81 | 22.64 | −81.28 | −221.94 | no |
| 9.5 | 13.812 | 10.22 | −2.717 | 0.09 | 10.213 | 63.36 | 21.52 | −83.31 | −224.92 | no |

Modes that are imaginary or under 0.1 THz are left out of the sums, and take their entropy with them. So the fit uses the longest run of volumes round the static one in which a real lowest mode keeps a third of its frequency, the share that is left out changes by under 0.05%, the cell relaxed, and the results lie on smooth curves.

The static energy is fitted by a third-order Birch–Murnaghan curve, which gives the calculated pressures within 0.13 GPa, and the phonons' free energy by a parabola, which misses it at 300 K by at most 0.146 meV per atom. Their sum F is least at the equilibrium volume. There B = V·∂²F/∂V², α = (∂s/∂V)/B with s the entropy, and Cp = Cv + T·V·B·α².

| T (K) | Volume (Å³/atom) | B (GPa) | α volume (10⁻⁶/K) | The same to first order | Cp (J/(K mol of atoms)) |
| --- | --- | --- | --- | --- | --- |
| 0 | 12.6772 | 61.5 | 0.0 | 0.0 | 0.000 |
| 50 | 12.6805 | 61.7 | 12.8 | 19.6 | 5.246 |
| 75 | 12.6855 | 61.7 | 18.0 | 26.1 | 7.977 |
| 100 | 12.6918 | 61.7 | 21.0 | 30.1 | 10.187 |
| 125 | 12.6987 | 61.7 | 22.7 | 32.8 | 12.019 |
| 150 | 12.7060 | 61.7 | 23.6 | 34.6 | 13.564 |
| 200 | 12.7213 | 62.0 | 24.2 | 37.0 | 16.024 |
| 250 | 12.7367 | 62.4 | 23.9 | 38.6 | 17.875 |
| 300 | 12.7518 | 63.1 | 23.2 | 39.7 | 19.284 |
| 350 | 12.7662 | 64.0 | 22.2 | 40.5 | 20.361 |
| 400 | 12.7801 | 65.1 | 21.2 | 41.1 | 21.189 |
| 450 | 12.7933 | 66.4 | 20.0 | 41.5 | 21.831 |
| 500 | 12.8057 | 67.8 | 18.9 | 41.9 | 22.334 |
| 600 | 12.8285 | 71.0 | 16.6 | 42.4 | 23.051 |
| 700 | 12.8484 | 74.7 | 14.6 | 42.7 | 23.520 |

By 800 K the least free energy has left the volumes in the fit, and no value is given.

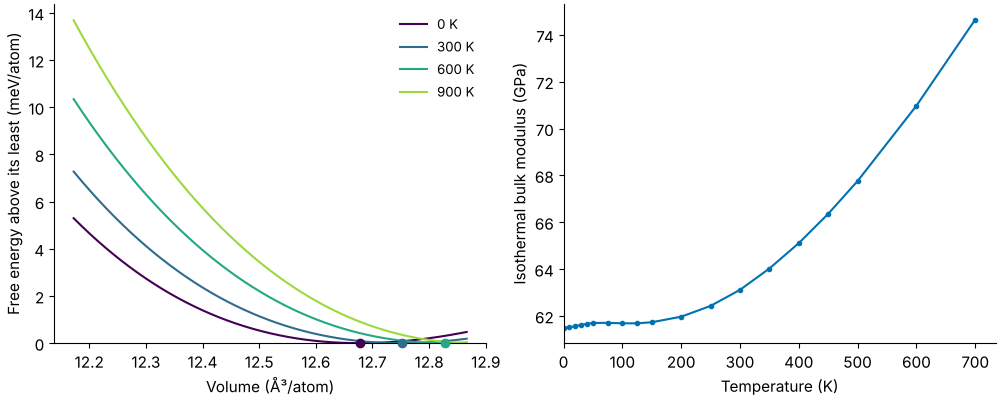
The fitted quasi-harmonic free energy of F2-2 against volume, each curve measured from its own lowest value, with a dot on each minimum that lies inside the range (left). The bulk modulus is the curvature at the minimum (right).

#### Error bars

The first-order calculation was repeated with a supercell of 1344 atoms, a mesh of 6×4×4 and strains of ±1.0%. Its lowest mode is 0.30 THz. At 300 K the two runs give the following.

| Run | α along a (10⁻⁶/K) | along b | along c | α volume | γ = αBV/Cv | Static B (GPa) | Cp (J/(K mol of atoms)) | Entropy (J/(K mol of atoms)) |
| --- | --- | --- | --- | --- | --- | --- | --- | --- |
| Main | 27.30 | 8.16 | 3.78 | 39.66 | 0.96 | 61.46 | 19.45 | 24.67 |
| Repeated | 19.82 | −1.57 | 17.57 | 36.27 | 0.87 | 60.89 | 19.49 | 24.68 |

The fit over volume was repeated without an outer volume.

| Fit | B (GPa) | α volume (10⁻⁶/K) |
| --- | --- | --- |
| All volumes | 63.11 | 23.21 |
| Without the smallest | 72.81 | 17.99 |

| Value | Source | Arithmetic | Change |
| --- | --- | --- | --- |
| Volume expansion, first order (10⁻⁶/K) | supercell, mesh and strain | 36.27 − 39.66 | −3.39 |
| Volume expansion, first order (10⁻⁶/K) | the two theories | 23.21 − 39.66 | −16.45 |
| Volume expansion, quasi-harmonic over volume (10⁻⁶/K) | the two theories | 39.66 − 23.21 | 16.45 |
| Volume expansion, quasi-harmonic over volume (10⁻⁶/K) | the fit's range | 17.99 − 23.21 | −5.22 |
| Grüneisen parameter, αBV/Cv | supercell, mesh and strain | 0.87 − 0.96 | −0.09 |
| Grüneisen parameter, αBV/Cv | the two theories | −16.45 × 0.0243, which is BV/Cv in 10⁶ K | −0.40 |
| Cp (J/(K mol of atoms)) | supercell, mesh and strain | 19.49 − 19.45 | 0.04 |
| Cp (J/(K mol of atoms)) | the expansion's bar | 2 × 16.80/39.66 × 0.26, which is Cp − Cv | 0.22 |
| Vibrational entropy (J/(K mol of atoms)) | supercell, mesh and strain | 24.68 − 24.67 | 0.01 |
| Static bulk modulus (GPa) | supercell, mesh and strain | 60.89 − 61.46 | −0.57 |
| Bulk modulus, quasi-harmonic over volume (GPa) | the fit's range | 72.81 − 63.11 | 9.70 |

A value's bar is the root of the sum of the squares of its changes, and at least one in the last place that is printed.

### The polymorph's values

| At 300 K | Value | Error bar | The bar covers |
| --- | --- | --- | --- |
| Volume expansion, first order (10⁻⁶/K) | 39.7 | ±16.8 | supercell, mesh and strain; the two theories |
| Volume expansion, quasi-harmonic over volume (10⁻⁶/K) | 23.2 | ±17.3 | the two theories; the fit's range |
| Grüneisen parameter, αBV/Cv | 0.96 | ±0.41 | supercell, mesh and strain; the two theories |
| Cp (J/(K mol of atoms)) | 19.45 | ±0.22 | supercell, mesh and strain; the expansion's bar |
| Vibrational entropy (J/(K mol of atoms)) | 24.67 | ±0.01 | supercell, mesh and strain |
| Static bulk modulus (GPa) | 61.5 | ±0.6 | supercell, mesh and strain |
| Bulk modulus, quasi-harmonic over volume (GPa) | 63.1 | ±9.7 | the fit's range |
| Cp (J/(g K)) | 0.441 | ±0.005 | supercell, mesh and strain; the expansion's bar |
| Debye temperature of the hot limit, from the mean square frequency (K) | 813 | not calculated | nothing |

The linear expansion of F2-2 at 300 K, to first order and in 10⁻⁶/K, is:

| Run | Along a | Along b | Along c | Least principal value | Middle | Greatest |
| --- | --- | --- | --- | --- | --- | --- |
| Main | 27.3 | 8.2 | 3.8 | 3.0 | 7.6 | 29.1 |
| Repeated with other settings | 19.8 | −1.6 | 17.6 | −7.3 | 17.4 | 26.2 |

As a test, six supercells were drawn from the harmonic phonons' own distribution of displacements, with zero-point motion. This is the rms force that the harmonic constants miss in them, as a share of the whole, at the first of 100, 300 and 600 K where it passes 40%. The test's supercell is smaller than the phonons', and has harmonic constants of its own. A large share need not shift an element's mean frequency much.

| T (K) | All atoms of F2-2 | O | Zn | As | Ag |
| --- | --- | --- | --- | --- | --- |
| 300 | 29% | 29% | 39% | 21% | 59% |
| 600 | 84% | 83% | 60% | 29% | 98% |

No bar covers anharmonicity beyond the quasi-harmonic level or the functional's error. The two runs' linear values differ by over half of their range, so the anisotropy isn't resolved. Even at 100 K the two routes give 30.1 and 21.0 × 10⁻⁶/K for F2-2, so their difference may be partly numerical. In F2-2 84% of the rms force at 600 K isn't harmonic, so its values at that temperature and above are rough. For Ag in F2-2 59% of the rms force isn't harmonic at 300 K, so that element's motion is rough from there. No separate long-range electric term is added to the phonons, so the splitting of longitudinal from transverse optical modes is missing at Γ and rough near it. Values above room temperature assume that the phase survives.

The route over volume fits a parabola to the phonons' free energy and entropy. On the same volumes, other polynomials give:

| T (K) | Fit | Volume expansion (10⁻⁶/K) | Bulk modulus (GPa) |
| --- | --- | --- | --- |
| 300 | Parabola, as above | 23.2 | 63.1 |
| 300 | Cubic | 14.5 | 91.6 |
| 300 | Quartic | 14.3 | 91.0 |
| 600 | Parabola, as above | 16.6 | 71.0 |
| 600 | Cubic | 7.1 | 134.4 |
| 600 | Quartic | 7.3 | 129.7 |



The quasi-harmonic bulk modulus rises on warming here, which is suspect. The scan over volume keeps the shape of least static energy at each volume, and not that of least free energy. In another structure, where that was tested by freeing all six strains, it had left the expansion above 300 K too low. So the quasi-harmonic values are rough, most of all when hot.



## Thermal conductivity of the lattice of polymorph F2-2

The phonons here are calculated in the learned interatomic potential that was used for the structure search.

Phonons carry heat in two ways. Each mode travels as a particle until it is scattered, which gives κ = Σ c·v·v·τ/V from its heat capacity c, group velocity v and lifetime τ. Where branches lie closer together than their widths, heat also passes between them like a wave. That second part, the coherence, comes from the terms of the Green–Kubo formula that join two different branches at one wave vector, each weighted by a Lorentzian of their difference in frequency with the sum of their widths. It is negligible in simple crystals, but its share grows with temperature, and it can dominate in large or soft cells. Both need the modes' widths, and so the cubic part of the energy.

### Polymorph F2-2

The structure (64 atoms in the primitive cell) is at rest in the potential, and its harmonic constants come from a supercell of 3136 atoms.

#### How anharmonic it is

Six supercells were drawn at each temperature from the harmonic phonons' own distribution of displacements, with zero-point motion and without modes under 0.3 THz. The measure is the rms of the force that the harmonic constants miss, over the rms of the whole force. The test's supercell is smaller than the phonons', and has harmonic constants of its own. Perturbation theory is taken here to be rough where that passes 0.4.

| T (K) | All atoms | O | Zn | As | Ag |
| --- | --- | --- | --- | --- | --- |
| 100 | 0.191 | 0.184 | 0.245 | 0.187 | 0.303 |
| 300 | 0.289 | 0.287 | 0.387 | 0.210 | 0.591 |
| 600 | 0.839 | 0.832 | 0.604 | 0.294 | 0.981 |

#### Third-order force constants

Each atom of the primitive cell was moved by ±0.03 Å along each axis, together with each atom within 5.14 Å of it, in a supercell of 128 atoms. That took 102,816 supercells. From the force F on a third atom, Φ = −[F(+,+) − F(+,−) − F(−,+) + F(−,−)]/(4h²), where h is the step. The constants were kept for the 62,506 ordered sets of three atoms, the first in the primitive cell, that all lie within that range of one another. They should not depend on the order of the three, and averaging over the orders changed them by 0.51%. They should also sum to zero over any one atom, since moving the whole crystal costs nothing. The cut-off breaks that rule slightly, and restoring it changed them by 0.46%.

#### Widths

A mode decays into two others, or merges with one, at a rate given by the golden rule, and its width is that rate over 2π. The sum runs over a mesh of 80 wave vectors, of which 42 are distinct, with tetrahedra for the conservation of energy. Natural isotopes add a width that doesn't depend on temperature. Widths here are full widths in THz, and a lifetime is τ = 1/(2π × width). These are the optical modes at Γ. The rule fails for a mode that is wider than its frequency, and overstates the isotopes' width in a flat branch. No separate long-range electric term is added to the phonons, so the splitting of longitudinal from transverse optical modes is missing at Γ and rough near it.

| Mode | THz | Width at 100 K | 300 K | 600 K | From isotopes | Lifetime at 300 K (ps) |
| --- | --- | --- | --- | --- | --- | --- |
| 4 | 0.66 | 0.3510 | overdamped | overdamped | 0.0000 | overdamped |
| 5 | 0.97 | 0.0448 | 0.1456 | 0.2941 | 0.0001 | 1.09 |
| 6 | 1.07 | 0.0608 | 0.1976 | 0.3993 | 0.0001 | 0.805 |
| 7 | 1.25 | 1.1407 | overdamped | overdamped | 0.0003 | overdamped |
| 8 | 1.32 | 0.0292 | 0.0990 | 0.2014 | 0.0003 | 1.60 |
| 9 | 1.33 | 0.0473 | 0.1580 | 0.3202 | 0.0003 | 1.01 |
| 10 | 1.43 | 0.1601 | 0.4955 | 0.9953 | 0.0003 | 0.321 |
| 11 | 1.45 | 0.0688 | 0.2247 | 0.4544 | 0.0002 | 0.707 |
| 12 | 1.55 | 0.0694 | 0.2200 | 0.4431 | 0.0001 | 0.723 |
| 13 | 1.65 | 0.0612 | 0.1972 | 0.3982 | 0.0002 | 0.806 |
| 14 | 1.70 | 0.0459 | 0.1530 | 0.3101 | 0.0004 | 1.04 |
| 15 | 1.82 | 0.0439 | 0.1452 | 0.2942 | 0.0002 | 1.09 |
| 16 | 1.85 | 0.0571 | 0.1876 | 0.3797 | 0.0007 | 0.845 |
| 17 | 1.93 | 0.0787 | 0.2548 | 0.5148 | 0.0002 | 0.624 |
| 18 | 1.97 | 0.0482 | 0.1633 | 0.3318 | 0.0005 | 0.972 |
| 19 | 2.04 | 0.0786 | 0.2591 | 0.5245 | 0.0015 | 0.611 |
| 20 | 2.10 | 0.0701 | 0.2223 | 0.4484 | 0.0005 | 0.714 |
| 21 | 2.14 | 0.0496 | 0.1670 | 0.3391 | 0.0011 | 0.946 |
| 22 | 2.15 | 0.0625 | 0.2047 | 0.4145 | 0.0007 | 0.775 |
| 23 | 2.23 | 0.0578 | 0.1867 | 0.3771 | 0.0002 | 0.852 |
| 24 | 2.29 | 0.0588 | 0.1917 | 0.3877 | 0.0003 | 0.829 |
| 25 | 2.35 | 0.0576 | 0.1916 | 0.3884 | 0.0009 | 0.827 |
| 26 | 2.42 | 0.0719 | 0.2301 | 0.4643 | 0.0009 | 0.689 |
| 27 | 2.44 | 0.0555 | 0.1881 | 0.3825 | 0.0011 | 0.841 |
| 28 | 2.52 | 0.0843 | 0.2748 | 0.5566 | 0.0017 | 0.576 |
| 29 | 2.57 | 0.0647 | 0.2211 | 0.4497 | 0.0010 | 0.717 |
| 30 | 2.66 | 0.0565 | 0.1920 | 0.3908 | 0.0006 | 0.826 |
| 31 | 2.73 | 0.0744 | 0.2492 | 0.5065 | 0.0008 | 0.636 |
| 32 | 2.76 | 0.0932 | 0.3023 | 0.6117 | 0.0005 | 0.526 |
| 33 | 2.82 | 0.0704 | 0.2403 | 0.4896 | 0.0006 | 0.661 |
| 34 | 2.84 | 0.0548 | 0.1829 | 0.3714 | 0.0013 | 0.864 |
| 35 | 2.94 | 0.0750 | 0.2477 | 0.5023 | 0.0002 | 0.642 |
| 36 | 3.01 | 0.0724 | 0.2398 | 0.4866 | 0.0010 | 0.661 |
| 37 | 3.06 | 0.0851 | 0.2827 | 0.5738 | 0.0005 | 0.562 |
| 38 | 3.20 | 0.0729 | 0.2420 | 0.4914 | 0.0008 | 0.656 |
| 39 | 3.22 | 0.1057 | 0.3477 | 0.7045 | 0.0024 | 0.455 |
| 40 | 3.26 | 0.0792 | 0.2593 | 0.5259 | 0.0013 | 0.611 |
| 41 | 3.27 | 0.1010 | 0.3268 | 0.6614 | 0.0006 | 0.486 |
| 42 | 3.35 | 0.0897 | 0.2941 | 0.5957 | 0.0009 | 0.540 |
| 43 | 3.46 | 0.0485 | 0.1640 | 0.3342 | 0.0013 | 0.963 |
| 44 | 3.47 | 0.1004 | 0.3223 | 0.6523 | 0.0016 | 0.491 |
| 45 | 3.55 | 0.0562 | 0.1861 | 0.3781 | 0.0013 | 0.849 |
| 46 | 3.56 | 0.1179 | 0.3767 | 0.7614 | 0.0009 | 0.421 |
| 47 | 3.68 | 0.0714 | 0.2316 | 0.4697 | 0.0016 | 0.682 |
| 48 | 3.71 | 0.1027 | 0.3303 | 0.6681 | 0.0007 | 0.481 |
| 49 | 3.76 | 0.0869 | 0.2749 | 0.5551 | 0.0010 | 0.577 |
| 50 | 3.82 | 0.0785 | 0.2612 | 0.5323 | 0.0018 | 0.605 |
| 51 | 3.92 | 0.1051 | 0.3327 | 0.6723 | 0.0012 | 0.477 |
| 52 | 3.98 | 0.0546 | 0.1794 | 0.3642 | 0.0017 | 0.879 |
| 53 | 4.07 | 0.1176 | 0.3728 | 0.7534 | 0.0010 | 0.426 |
| 54 | 4.17 | 0.1404 | 0.4293 | 0.8631 | 0.0010 | 0.370 |
| 55 | 4.20 | 0.1012 | 0.3259 | 0.6606 | 0.0018 | 0.486 |
| 56 | 4.27 | 0.1370 | 0.4432 | 0.8989 | 0.0009 | 0.358 |
| 57 | 4.36 | 0.0777 | 0.2573 | 0.5237 | 0.0013 | 0.615 |
| 58 | 4.37 | 0.1107 | 0.3548 | 0.7191 | 0.0017 | 0.446 |
| 59 | 4.45 | 0.0958 | 0.3067 | 0.6215 | 0.0015 | 0.516 |
| 60 | 4.58 | 0.1063 | 0.3445 | 0.6995 | 0.0015 | 0.460 |
| 61 | 4.64 | 0.1029 | 0.3349 | 0.6805 | 0.0027 | 0.471 |
| 62 | 4.72 | 0.0863 | 0.2792 | 0.5674 | 0.0018 | 0.566 |
| 63 | 4.78 | 0.1088 | 0.3448 | 0.6980 | 0.0013 | 0.460 |
| 64 | 4.84 | 0.1366 | 0.4313 | 0.8718 | 0.0022 | 0.367 |
| 65 | 4.90 | 0.1081 | 0.3469 | 0.7035 | 0.0022 | 0.456 |
| 66 | 4.94 | 0.1430 | 0.4467 | 0.9025 | 0.0007 | 0.356 |
| 67 | 4.97 | 0.1084 | 0.3442 | 0.6980 | 0.0011 | 0.461 |
| 68 | 5.07 | 0.0924 | 0.2994 | 0.6100 | 0.0009 | 0.530 |
| 69 | 5.12 | 0.1151 | 0.3689 | 0.7489 | 0.0013 | 0.430 |
| 70 | 5.26 | 0.1033 | 0.3270 | 0.6626 | 0.0019 | 0.484 |
| 71 | 5.38 | 0.0989 | 0.3124 | 0.6328 | 0.0011 | 0.508 |
| 72 | 5.40 | 0.1115 | 0.3518 | 0.7133 | 0.0021 | 0.450 |
| 73 | 5.48 | 0.1135 | 0.3638 | 0.7396 | 0.0017 | 0.435 |
| 74 | 5.57 | 0.1145 | 0.3619 | 0.7337 | 0.0021 | 0.437 |
| 75 | 5.61 | 0.1071 | 0.3445 | 0.6999 | 0.0016 | 0.460 |
| 76 | 5.64 | 0.0974 | 0.3131 | 0.6370 | 0.0023 | 0.505 |
| 77 | 5.78 | 0.0965 | 0.3185 | 0.6529 | 0.0023 | 0.496 |
| 78 | 5.86 | 0.1114 | 0.3568 | 0.7261 | 0.0022 | 0.443 |
| 79 | 6.00 | 0.1165 | 0.3672 | 0.7455 | 0.0012 | 0.432 |
| 80 | 6.13 | 0.1728 | 0.5309 | 1.0730 | 0.0014 | 0.299 |
| 81 | 6.20 | 0.1082 | 0.3586 | 0.7355 | 0.0016 | 0.442 |
| 82 | 6.34 | 0.1402 | 0.4469 | 0.9096 | 0.0044 | 0.353 |
| 83 | 6.35 | 0.1354 | 0.4345 | 0.8853 | 0.0007 | 0.366 |
| 84 | 6.41 | 0.1118 | 0.3623 | 0.7400 | 0.0016 | 0.437 |
| 85 | 6.68 | 0.1098 | 0.3583 | 0.7335 | 0.0031 | 0.440 |
| 86 | 6.75 | 0.1237 | 0.3873 | 0.7872 | 0.0013 | 0.410 |
| 87 | 6.89 | 0.1278 | 0.4036 | 0.8223 | 0.0040 | 0.390 |
| 88 | 6.96 | 0.1132 | 0.3626 | 0.7407 | 0.0019 | 0.437 |
| 89 | 7.06 | 0.1283 | 0.4025 | 0.8194 | 0.0019 | 0.394 |
| 90 | 7.19 | 0.1387 | 0.4423 | 0.9035 | 0.0029 | 0.357 |
| 91 | 7.23 | 0.1323 | 0.4113 | 0.8375 | 0.0015 | 0.386 |
| 92 | 7.33 | 0.1081 | 0.3365 | 0.6841 | 0.0069 | 0.463 |
| 93 | 7.43 | 0.1037 | 0.3382 | 0.6980 | 0.0019 | 0.468 |
| 94 | 7.46 | 0.1190 | 0.3806 | 0.7789 | 0.0058 | 0.412 |
| 95 | 7.62 | 0.1327 | 0.4108 | 0.8368 | 0.0040 | 0.384 |
| 96 | 7.75 | 0.1085 | 0.3594 | 0.7431 | 0.0062 | 0.435 |
| 97 | 7.76 | 0.1146 | 0.3631 | 0.7437 | 0.0061 | 0.431 |
| 98 | 7.87 | 0.1285 | 0.4017 | 0.8188 | 0.0030 | 0.393 |
| 99 | 8.04 | 0.1534 | 0.4543 | 0.9193 | 0.0003 | 0.350 |
| 100 | 8.16 | 0.1167 | 0.3590 | 0.7310 | 0.0012 | 0.442 |
| 101 | 8.40 | 0.1496 | 0.4487 | 0.9125 | 0.0008 | 0.354 |
| 102 | 8.55 | 0.1193 | 0.3620 | 0.7377 | 0.0031 | 0.436 |
| 103 | 8.69 | 0.1661 | 0.4948 | 1.0044 | 0.0021 | 0.320 |
| 104 | 8.78 | 0.1682 | 0.4953 | 1.0060 | 0.0018 | 0.320 |
| 105 | 8.93 | 0.1558 | 0.4710 | 0.9629 | 0.0010 | 0.337 |
| 106 | 9.17 | 0.1720 | 0.5306 | 1.0977 | 0.0042 | 0.298 |
| 107 | 9.27 | 0.1262 | 0.3963 | 0.8178 | 0.0025 | 0.399 |
| 108 | 9.41 | 0.1348 | 0.4094 | 0.8388 | 0.0010 | 0.388 |
| 109 | 9.65 | 0.1204 | 0.3715 | 0.7682 | 0.0086 | 0.419 |
| 110 | 9.80 | 0.1530 | 0.4395 | 0.8912 | 0.0010 | 0.361 |
| 111 | 9.96 | 0.1443 | 0.4277 | 0.8810 | 0.0026 | 0.370 |
| 112 | 10.04 | 0.1535 | 0.4392 | 0.8879 | 0.0032 | 0.360 |
| 113 | 10.17 | 0.1616 | 0.4610 | 0.9376 | 0.0031 | 0.343 |
| 114 | 10.24 | 0.1415 | 0.4041 | 0.8160 | 0.0019 | 0.392 |
| 115 | 10.37 | 0.1495 | 0.4209 | 0.8566 | 0.0018 | 0.377 |
| 116 | 10.65 | 0.1364 | 0.3835 | 0.7751 | 0.0387 | 0.377 |
| 117 | 10.78 | 0.1194 | 0.3435 | 0.7019 | 0.0029 | 0.459 |
| 118 | 10.85 | 0.1452 | 0.4163 | 0.8557 | 0.0031 | 0.379 |
| 119 | 11.08 | 0.1241 | 0.3442 | 0.6970 | 0.0024 | 0.459 |
| 120 | 11.29 | 0.1279 | 0.3525 | 0.7176 | 0.0098 | 0.439 |
| 121 | 11.44 | 0.1529 | 0.4153 | 0.8438 | 0.0026 | 0.381 |
| 122 | 11.51 | 0.1461 | 0.3992 | 0.8139 | 0.0004 | 0.398 |
| 123 | 11.65 | 0.1471 | 0.3874 | 0.7813 | 0.0081 | 0.402 |
| 124 | 11.78 | 0.1400 | 0.3976 | 0.8184 | 0.0005 | 0.400 |
| 125 | 11.89 | 0.1538 | 0.4130 | 0.8378 | 0.0003 | 0.385 |
| 126 | 12.09 | 0.1300 | 0.3550 | 0.7249 | 0.0022 | 0.446 |
| 127 | 12.13 | 0.1554 | 0.4068 | 0.8272 | 0.0014 | 0.390 |
| 128 | 12.32 | 0.1469 | 0.3912 | 0.8021 | 0.0018 | 0.405 |
| 129 | 12.54 | 0.2064 | 0.5121 | 1.0272 | 0.0000 | 0.311 |
| 130 | 12.76 | 0.1988 | 0.5094 | 1.0354 | 0.0008 | 0.312 |
| 131 | 13.03 | 0.1974 | 0.4974 | 1.0187 | 0.0000 | 0.320 |
| 132 | 13.13 | 0.1900 | 0.4780 | 0.9691 | 0.0042 | 0.330 |
| 133 | 13.39 | 0.1948 | 0.4688 | 0.9368 | 0.0044 | 0.336 |
| 134 | 13.40 | 0.1695 | 0.4162 | 0.8358 | 0.0032 | 0.380 |
| 135 | 13.47 | 0.1777 | 0.4398 | 0.8897 | 0.0021 | 0.360 |
| 136 | 13.57 | 0.1739 | 0.4194 | 0.8414 | 0.0023 | 0.377 |
| 137 | 13.69 | 0.1906 | 0.4506 | 0.8963 | 0.0027 | 0.351 |
| 138 | 13.86 | 0.1759 | 0.4103 | 0.8174 | 0.0033 | 0.385 |
| 139 | 13.90 | 0.1752 | 0.4224 | 0.8486 | 0.0018 | 0.375 |
| 140 | 14.05 | 0.1684 | 0.4068 | 0.8156 | 0.0017 | 0.390 |
| 141 | 14.07 | 0.1764 | 0.4201 | 0.8345 | 0.0011 | 0.378 |
| 142 | 14.29 | 0.2006 | 0.4810 | 0.9662 | 0.0038 | 0.328 |
| 143 | 14.39 | 0.1811 | 0.4441 | 0.9030 | 0.0101 | 0.350 |
| 144 | 14.52 | 0.2115 | 0.4885 | 0.9721 | 0.0088 | 0.320 |
| 145 | 14.71 | 0.1847 | 0.4221 | 0.8343 | 0.0145 | 0.364 |
| 146 | 14.85 | 0.2086 | 0.4989 | 1.0095 | 0.0024 | 0.317 |
| 147 | 14.95 | 0.1695 | 0.4095 | 0.8243 | 0.0016 | 0.387 |
| 148 | 15.21 | 0.1854 | 0.4372 | 0.8692 | 0.0064 | 0.359 |
| 149 | 15.37 | 0.1543 | 0.3660 | 0.7284 | 0.0048 | 0.429 |
| 150 | 15.46 | 0.1668 | 0.3890 | 0.7696 | 0.0027 | 0.406 |
| 151 | 15.74 | 0.1281 | 0.3087 | 0.6142 | 0.0253 | 0.476 |
| 152 | 15.79 | 0.1777 | 0.3813 | 0.7428 | 0.0000 | 0.417 |
| 153 | 15.96 | 0.1950 | 0.4361 | 0.8610 | 0.0087 | 0.358 |
| 154 | 16.08 | 0.1613 | 0.3627 | 0.7084 | 0.0050 | 0.433 |
| 155 | 16.57 | 0.2163 | 0.4625 | 0.9032 | 0.0080 | 0.338 |
| 156 | 16.93 | 0.1792 | 0.3844 | 0.7475 | 0.0458 | 0.370 |
| 157 | 16.99 | 0.1177 | 0.2559 | 0.4938 | 0.0205 | 0.576 |
| 158 | 18.61 | 0.1447 | 0.2767 | 0.5169 | 0.0000 | 0.575 |
| 159 | 18.80 | 0.0847 | 0.1672 | 0.3150 | 0.0000 | 0.952 |
| 160 | 19.22 | 0.0988 | 0.1837 | 0.3412 | 0.0065 | 0.837 |
| 161 | 22.56 | 0.1628 | 0.2749 | 0.4965 | 0.0000 | 0.579 |
| 162 | 23.51 | 0.3049 | 0.4712 | 0.8267 | 0.0005 | 0.337 |
| 163 | 23.71 | 0.2867 | 0.4510 | 0.7949 | 0.0700 | 0.306 |
| 164 | 23.85 | 0.2635 | 0.4148 | 0.7317 | 0.0104 | 0.374 |
| 165 | 24.02 | 0.1926 | 0.2996 | 0.5257 | 0.0126 | 0.510 |
| 166 | 24.11 | 0.1832 | 0.2820 | 0.4934 | 0.0000 | 0.564 |
| 167 | 24.20 | 0.1114 | 0.1888 | 0.3403 | 0.0056 | 0.819 |
| 168 | 24.23 | 0.1984 | 0.3188 | 0.5651 | 0.0146 | 0.477 |
| 169 | 24.41 | 0.2235 | 0.3576 | 0.6325 | 0.0223 | 0.419 |
| 170 | 24.55 | 0.1357 | 0.2299 | 0.4134 | 0.0241 | 0.627 |
| 171 | 24.60 | 0.1837 | 0.2834 | 0.4955 | 0.0339 | 0.502 |
| 172 | 24.74 | 0.1787 | 0.2723 | 0.4741 | 0.0141 | 0.556 |
| 173 | 24.83 | 0.1269 | 0.2284 | 0.4167 | 0.0040 | 0.685 |
| 174 | 24.88 | 0.1937 | 0.3035 | 0.5325 | 0.0159 | 0.498 |
| 175 | 25.14 | 0.1395 | 0.2187 | 0.3829 | 0.0439 | 0.606 |
| 176 | 25.16 | 0.1260 | 0.2173 | 0.3916 | 0.0765 | 0.542 |
| 177 | 25.39 | 0.1570 | 0.2657 | 0.4765 | 0.0033 | 0.592 |
| 178 | 25.45 | 0.1343 | 0.2162 | 0.3811 | 0.0148 | 0.689 |
| 179 | 25.63 | 0.1385 | 0.2623 | 0.4819 | 0.0000 | 0.607 |
| 180 | 25.74 | 0.1721 | 0.2794 | 0.4938 | 0.0013 | 0.567 |
| 181 | 25.80 | 0.1567 | 0.2561 | 0.4529 | 0.0203 | 0.576 |
| 182 | 25.92 | 0.1647 | 0.2571 | 0.4484 | 0.0203 | 0.574 |
| 183 | 25.96 | 0.1428 | 0.2227 | 0.3880 | 0.0088 | 0.688 |
| 184 | 26.12 | 0.2017 | 0.3139 | 0.5465 | 0.0265 | 0.468 |
| 185 | 26.15 | 0.0987 | 0.1632 | 0.2891 | 0.0130 | 0.903 |
| 186 | 26.22 | 0.2495 | 0.3511 | 0.5908 | 0.0218 | 0.427 |
| 187 | 26.39 | 0.1426 | 0.2231 | 0.3884 | 0.0146 | 0.670 |
| 188 | 26.54 | 0.1616 | 0.2628 | 0.4623 | 0.0088 | 0.586 |
| 189 | 26.60 | 0.1487 | 0.2502 | 0.4441 | 0.0242 | 0.580 |
| 190 | 26.90 | 0.2025 | 0.3194 | 0.5563 | 0.0129 | 0.479 |
| 191 | 27.06 | 0.1821 | 0.3085 | 0.5466 | 0.0032 | 0.511 |
| 192 | 27.46 | 0.1825 | 0.2905 | 0.5051 | 0.0187 | 0.515 |

Over the whole mesh at 300 K, with the branches numbered by frequency and the means weighted by heat capacity:

| Branch | Mean THz | Heat capacity (kJ/(m³ K)) | Mean speed (km/s) | Mean width (THz) | Particle conductivity (mW/(m K)) |
| --- | --- | --- | --- | --- | --- |
| 1 | 0.59 | 16.9 | 0.461 | overdamped | 8.1 |
| 2 | 0.77 | 16.9 | 0.586 | 0.1667 | 5.9 |
| 3 | 0.90 | 16.9 | 0.585 | 0.2797 | 1.8 |
| 4 | 1.04 | 17.1 | 0.557 | 0.2934 | 1.9 |
| 5 | 1.13 | 17.1 | 0.393 | 0.4349 | 0.8 |
| 6 | 1.22 | 17.0 | 0.456 | 0.8371 | 0.8 |
| 7 | 1.29 | 17.0 | 0.361 | 0.5973 | 0.6 |
| 8 | 1.35 | 17.0 | 0.289 | 0.2537 | 0.5 |
| 9 | 1.41 | 17.0 | 0.309 | 0.2507 | 0.5 |
| 10 | 1.48 | 17.0 | 0.303 | 0.2249 | 0.6 |
| 11 | 1.54 | 17.0 | 0.358 | 0.1693 | 0.9 |
| 12 | 1.61 | 17.0 | 0.323 | 0.1638 | 0.7 |
| 13 | 1.67 | 17.0 | 0.271 | 0.1648 | 0.5 |
| 14 | 1.73 | 17.0 | 0.285 | 0.1617 | 0.6 |
| 15 | 1.79 | 17.0 | 0.298 | 0.1669 | 0.8 |
| 16 | 1.85 | 17.0 | 0.311 | 0.1728 | 0.7 |
| 17 | 1.90 | 17.0 | 0.298 | 0.2017 | 0.5 |
| 18 | 1.97 | 17.0 | 0.294 | 0.1934 | 0.5 |
| 19 | 2.04 | 17.0 | 0.301 | 0.2027 | 0.5 |
| 20 | 2.09 | 16.9 | 0.241 | 0.2172 | 0.3 |
| 21 | 2.15 | 16.9 | 0.239 | 0.1975 | 0.3 |
| 22 | 2.20 | 16.9 | 0.229 | 0.1930 | 0.3 |
| 23 | 2.26 | 16.9 | 0.295 | 0.1942 | 0.5 |
| 24 | 2.32 | 16.9 | 0.278 | 0.1996 | 0.4 |
| 25 | 2.37 | 16.9 | 0.267 | 0.1981 | 0.4 |
| 26 | 2.43 | 16.9 | 0.257 | 0.2047 | 0.4 |
| 27 | 2.49 | 16.9 | 0.263 | 0.2222 | 0.4 |
| 28 | 2.54 | 16.9 | 0.305 | 0.2195 | 0.5 |
| 29 | 2.60 | 16.9 | 0.307 | 0.2108 | 0.5 |
| 30 | 2.66 | 16.8 | 0.310 | 0.2229 | 0.5 |
| 31 | 2.72 | 16.8 | 0.326 | 0.2246 | 0.5 |
| 32 | 2.78 | 16.8 | 0.340 | 0.2318 | 0.6 |
| 33 | 2.84 | 16.8 | 0.292 | 0.2340 | 0.4 |
| 34 | 2.90 | 16.8 | 0.317 | 0.2337 | 0.5 |
| 35 | 2.97 | 16.8 | 0.297 | 0.2543 | 0.4 |
| 36 | 3.03 | 16.8 | 0.337 | 0.2696 | 0.5 |
| 37 | 3.10 | 16.8 | 0.335 | 0.2662 | 0.4 |
| 38 | 3.16 | 16.7 | 0.354 | 0.2729 | 0.5 |
| 39 | 3.23 | 16.7 | 0.309 | 0.2850 | 0.4 |
| 40 | 3.29 | 16.7 | 0.306 | 0.2819 | 0.4 |
| 41 | 3.35 | 16.7 | 0.314 | 0.2871 | 0.4 |
| 42 | 3.41 | 16.7 | 0.326 | 0.2887 | 0.4 |
| 43 | 3.47 | 16.7 | 0.329 | 0.2937 | 0.4 |
| 44 | 3.52 | 16.7 | 0.300 | 0.2908 | 0.3 |
| 45 | 3.58 | 16.6 | 0.308 | 0.2810 | 0.4 |
| 46 | 3.63 | 16.6 | 0.257 | 0.2935 | 0.2 |
| 47 | 3.69 | 16.6 | 0.299 | 0.3034 | 0.3 |
| 48 | 3.74 | 16.6 | 0.280 | 0.2809 | 0.3 |
| 49 | 3.81 | 16.6 | 0.308 | 0.3197 | 0.3 |
| 50 | 3.86 | 16.6 | 0.336 | 0.3028 | 0.4 |
| 51 | 3.92 | 16.6 | 0.338 | 0.3094 | 0.4 |
| 52 | 3.98 | 16.5 | 0.355 | 0.3053 | 0.4 |
| 53 | 4.05 | 16.5 | 0.359 | 0.3014 | 0.5 |
| 54 | 4.12 | 16.5 | 0.364 | 0.3289 | 0.5 |
| 55 | 4.19 | 16.5 | 0.376 | 0.3320 | 0.5 |
| 56 | 4.25 | 16.5 | 0.385 | 0.3318 | 0.5 |
| 57 | 4.32 | 16.4 | 0.414 | 0.3391 | 0.5 |
| 58 | 4.39 | 16.4 | 0.402 | 0.3284 | 0.5 |
| 59 | 4.47 | 16.4 | 0.426 | 0.3381 | 0.6 |
| 60 | 4.55 | 16.4 | 0.366 | 0.3232 | 0.5 |
| 61 | 4.63 | 16.3 | 0.326 | 0.3053 | 0.4 |
| 62 | 4.70 | 16.3 | 0.349 | 0.3423 | 0.4 |
| 63 | 4.77 | 16.3 | 0.314 | 0.3629 | 0.3 |
| 64 | 4.84 | 16.3 | 0.329 | 0.3798 | 0.3 |
| 65 | 4.91 | 16.2 | 0.293 | 0.3792 | 0.3 |
| 66 | 4.99 | 16.2 | 0.283 | 0.3691 | 0.2 |
| 67 | 5.05 | 16.2 | 0.302 | 0.3572 | 0.3 |
| 68 | 5.11 | 16.2 | 0.278 | 0.3599 | 0.2 |
| 69 | 5.18 | 16.2 | 0.313 | 0.3312 | 0.3 |
| 70 | 5.26 | 16.1 | 0.304 | 0.3598 | 0.3 |
| 71 | 5.34 | 16.1 | 0.279 | 0.3760 | 0.2 |
| 72 | 5.41 | 16.1 | 0.337 | 0.3598 | 0.3 |
| 73 | 5.49 | 16.0 | 0.329 | 0.3594 | 0.3 |
| 74 | 5.56 | 16.0 | 0.272 | 0.3581 | 0.2 |
| 75 | 5.63 | 16.0 | 0.286 | 0.3704 | 0.2 |
| 76 | 5.72 | 16.0 | 0.392 | 0.3809 | 0.4 |
| 77 | 5.80 | 15.9 | 0.467 | 0.3810 | 0.7 |
| 78 | 5.89 | 15.9 | 0.369 | 0.3875 | 0.4 |
| 79 | 6.00 | 15.8 | 0.418 | 0.3838 | 0.5 |
| 80 | 6.12 | 15.8 | 0.464 | 0.3975 | 0.5 |
| 81 | 6.24 | 15.8 | 0.472 | 0.3973 | 0.6 |
| 82 | 6.34 | 15.7 | 0.290 | 0.4194 | 0.2 |
| 83 | 6.43 | 15.7 | 0.335 | 0.3950 | 0.3 |
| 84 | 6.53 | 15.6 | 0.344 | 0.3868 | 0.3 |
| 85 | 6.65 | 15.6 | 0.379 | 0.3900 | 0.4 |
| 86 | 6.79 | 15.5 | 0.364 | 0.4007 | 0.4 |
| 87 | 6.89 | 15.5 | 0.285 | 0.3871 | 0.2 |
| 88 | 6.98 | 15.4 | 0.321 | 0.3899 | 0.3 |
| 89 | 7.09 | 15.4 | 0.335 | 0.4053 | 0.3 |
| 90 | 7.19 | 15.3 | 0.281 | 0.4052 | 0.2 |
| 91 | 7.29 | 15.3 | 0.314 | 0.3923 | 0.3 |
| 92 | 7.37 | 15.3 | 0.323 | 0.3913 | 0.3 |
| 93 | 7.47 | 15.2 | 0.325 | 0.3538 | 0.3 |
| 94 | 7.55 | 15.2 | 0.276 | 0.3458 | 0.2 |
| 95 | 7.65 | 15.1 | 0.371 | 0.3670 | 0.3 |
| 96 | 7.74 | 15.1 | 0.355 | 0.3644 | 0.3 |
| 97 | 7.84 | 15.0 | 0.290 | 0.3834 | 0.2 |
| 98 | 7.94 | 15.0 | 0.371 | 0.3808 | 0.3 |
| 99 | 8.09 | 14.9 | 0.321 | 0.4066 | 0.2 |
| 100 | 8.21 | 14.8 | 0.331 | 0.4071 | 0.3 |
| 101 | 8.34 | 14.8 | 0.380 | 0.4159 | 0.4 |
| 102 | 8.49 | 14.7 | 0.405 | 0.4292 | 0.4 |
| 103 | 8.65 | 14.6 | 0.408 | 0.4522 | 0.4 |
| 104 | 8.81 | 14.5 | 0.306 | 0.4564 | 0.2 |
| 105 | 9.00 | 14.4 | 0.287 | 0.4688 | 0.2 |
| 106 | 9.17 | 14.3 | 0.229 | 0.4686 | 0.1 |
| 107 | 9.29 | 14.3 | 0.205 | 0.4385 | 0.1 |
| 108 | 9.44 | 14.2 | 0.165 | 0.4421 | 0.1 |
| 109 | 9.64 | 14.1 | 0.135 | 0.4023 | 0.0 |
| 110 | 9.74 | 14.0 | 0.284 | 0.4037 | 0.2 |
| 111 | 9.92 | 13.9 | 0.276 | 0.4318 | 0.2 |
| 112 | 10.02 | 13.9 | 0.309 | 0.4551 | 0.2 |
| 113 | 10.14 | 13.8 | 0.288 | 0.4818 | 0.2 |
| 114 | 10.23 | 13.7 | 0.291 | 0.4623 | 0.2 |
| 115 | 10.40 | 13.7 | 0.243 | 0.3942 | 0.1 |
| 116 | 10.65 | 13.5 | 0.131 | 0.4173 | 0.0 |
| 117 | 10.75 | 13.4 | 0.223 | 0.3948 | 0.1 |
| 118 | 10.86 | 13.4 | 0.192 | 0.3883 | 0.1 |
| 119 | 11.05 | 13.3 | 0.256 | 0.3792 | 0.2 |
| 120 | 11.27 | 13.1 | 0.177 | 0.4628 | 0.1 |
| 121 | 11.42 | 13.0 | 0.253 | 0.4571 | 0.1 |
| 122 | 11.56 | 13.0 | 0.183 | 0.3825 | 0.1 |
| 123 | 11.66 | 12.9 | 0.264 | 0.3942 | 0.2 |
| 124 | 11.84 | 12.8 | 0.231 | 0.3647 | 0.1 |
| 125 | 12.00 | 12.7 | 0.271 | 0.3970 | 0.2 |
| 126 | 12.14 | 12.6 | 0.256 | 0.3789 | 0.1 |
| 127 | 12.23 | 12.6 | 0.330 | 0.4044 | 0.2 |
| 128 | 12.38 | 12.5 | 0.415 | 0.4169 | 0.3 |
| 129 | 12.67 | 12.3 | 0.457 | 0.5090 | 0.4 |
| 130 | 12.89 | 12.1 | 0.298 | 0.5261 | 0.1 |
| 131 | 13.12 | 12.0 | 0.234 | 0.4865 | 0.1 |
| 132 | 13.23 | 11.9 | 0.326 | 0.4430 | 0.2 |
| 133 | 13.36 | 11.8 | 0.320 | 0.4513 | 0.2 |
| 134 | 13.46 | 11.8 | 0.230 | 0.4456 | 0.1 |
| 135 | 13.57 | 11.7 | 0.337 | 0.4695 | 0.2 |
| 136 | 13.67 | 11.7 | 0.305 | 0.4395 | 0.2 |
| 137 | 13.76 | 11.6 | 0.264 | 0.4412 | 0.1 |
| 138 | 13.88 | 11.5 | 0.288 | 0.4361 | 0.1 |
| 139 | 14.01 | 11.4 | 0.284 | 0.4288 | 0.1 |
| 140 | 14.12 | 11.4 | 0.285 | 0.4539 | 0.1 |
| 141 | 14.21 | 11.3 | 0.271 | 0.4532 | 0.1 |
| 142 | 14.32 | 11.2 | 0.266 | 0.4691 | 0.1 |
| 143 | 14.41 | 11.2 | 0.211 | 0.4643 | 0.1 |
| 144 | 14.52 | 11.1 | 0.343 | 0.4584 | 0.2 |
| 145 | 14.71 | 11.0 | 0.354 | 0.4392 | 0.2 |
| 146 | 14.86 | 10.9 | 0.354 | 0.4100 | 0.2 |
| 147 | 15.04 | 10.8 | 0.507 | 0.4735 | 0.4 |
| 148 | 15.22 | 10.7 | 0.362 | 0.4507 | 0.2 |
| 149 | 15.34 | 10.6 | 0.392 | 0.4297 | 0.3 |
| 150 | 15.52 | 10.5 | 0.297 | 0.3765 | 0.2 |
| 151 | 15.73 | 10.4 | 0.222 | 0.3756 | 0.1 |
| 152 | 15.92 | 10.2 | 0.313 | 0.4108 | 0.2 |
| 153 | 16.04 | 10.2 | 0.270 | 0.3745 | 0.1 |
| 154 | 16.18 | 10.1 | 0.427 | 0.3748 | 0.4 |
| 155 | 16.52 | 9.9 | 0.216 | 0.4605 | 0.1 |
| 156 | 16.94 | 9.6 | 0.137 | 0.4029 | 0.0 |
| 157 | 17.06 | 9.5 | 0.303 | 0.3430 | 0.2 |
| 158 | 18.66 | 8.5 | 0.136 | 0.3428 | 0.0 |
| 159 | 18.91 | 8.4 | 0.511 | 0.2371 | 0.9 |
| 160 | 19.13 | 8.3 | 0.232 | 0.2550 | 0.1 |
| 161 | 22.64 | 6.3 | 0.196 | 0.4118 | 0.0 |
| 162 | 23.57 | 5.9 | 0.175 | 0.4866 | 0.0 |
| 163 | 23.72 | 5.8 | 0.197 | 0.4118 | 0.0 |
| 164 | 23.92 | 5.7 | 0.280 | 0.3819 | 0.1 |
| 165 | 24.06 | 5.6 | 0.203 | 0.3083 | 0.1 |
| 166 | 24.15 | 5.6 | 0.191 | 0.3186 | 0.0 |
| 167 | 24.24 | 5.5 | 0.238 | 0.2698 | 0.1 |
| 168 | 24.37 | 5.5 | 0.274 | 0.3191 | 0.1 |
| 169 | 24.45 | 5.5 | 0.149 | 0.3427 | 0.0 |
| 170 | 24.57 | 5.4 | 0.258 | 0.2805 | 0.1 |
| 171 | 24.65 | 5.4 | 0.292 | 0.2659 | 0.1 |
| 172 | 24.77 | 5.3 | 0.243 | 0.2753 | 0.1 |
| 173 | 24.87 | 5.3 | 0.370 | 0.2417 | 0.2 |
| 174 | 25.03 | 5.2 | 0.262 | 0.2767 | 0.1 |
| 175 | 25.15 | 5.1 | 0.176 | 0.2769 | 0.0 |
| 176 | 25.28 | 5.1 | 0.345 | 0.2667 | 0.2 |
| 177 | 25.45 | 5.0 | 0.213 | 0.2689 | 0.1 |
| 178 | 25.56 | 5.0 | 0.242 | 0.2720 | 0.1 |
| 179 | 25.68 | 4.9 | 0.186 | 0.2787 | 0.0 |
| 180 | 25.77 | 4.9 | 0.123 | 0.2981 | 0.0 |
| 181 | 25.84 | 4.8 | 0.200 | 0.3216 | 0.1 |
| 182 | 25.90 | 4.8 | 0.174 | 0.2662 | 0.0 |
| 183 | 26.01 | 4.8 | 0.237 | 0.2451 | 0.1 |
| 184 | 26.12 | 4.7 | 0.258 | 0.2821 | 0.1 |
| 185 | 26.20 | 4.7 | 0.244 | 0.2758 | 0.1 |
| 186 | 26.35 | 4.6 | 0.331 | 0.3020 | 0.2 |
| 187 | 26.45 | 4.6 | 0.288 | 0.2881 | 0.1 |
| 188 | 26.59 | 4.5 | 0.369 | 0.2789 | 0.1 |
| 189 | 26.72 | 4.5 | 0.427 | 0.3197 | 0.2 |
| 190 | 26.95 | 4.4 | 0.465 | 0.3328 | 0.2 |
| 191 | 27.20 | 4.3 | 0.947 | 0.3563 | 0.9 |
| 192 | 27.55 | 4.2 | 0.681 | 0.3279 | 0.5 |

The heat capacity comes to 2.53 MJ/(m³ K), and the last column to 0.0722 W/(m K). The mean mode moves at 0.32 km/s. Weighted by the particle conductivity, the median speed is 0.54 km/s, the median lifetime 0.60 ps and the median mean free path 0.30 nm.

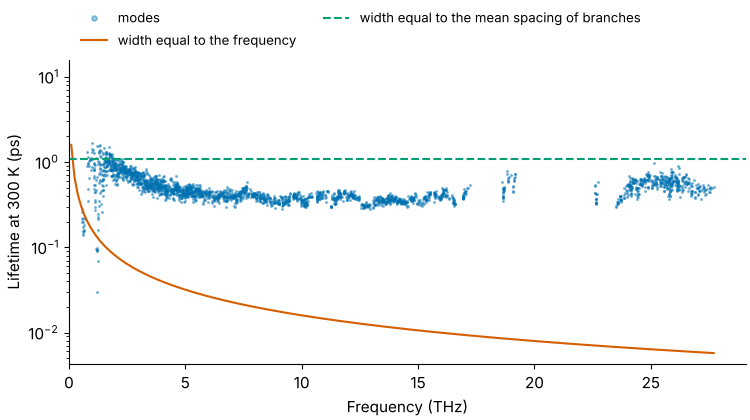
The lifetimes at 300 K of 2,500 modes of F2-2, picked at random from the mesh's distinct wave vectors. Modes below the dashed line overlap their neighbours, as do some above it where branches crowd. Below the solid line a mode would hardly oscillate, and 20 of those drawn lie there.

#### The conductivity

Conductivities are in W/(m K). x, y and z are the Cartesian axes in which the conventional cell's unit vectors are a = (1.000, 0.001, 0.000), b = (−0.026, 1.000, 0.000), c = (−0.015, −0.021, 1.000).

| T (K) | xx | yy | zz | yz | xz | xy | Mean as particles | Mean between branches | Mean in total | Width ÷ frequency, capped at 100%, mean by heat capacity |
| --- | --- | --- | --- | --- | --- | --- | --- | --- | --- | --- |
| 50 | 0.356 | 0.355 | 0.423 | 0.061 | −0.002 | 0.000 | 0.254 | 0.124 | 0.378 | 2.4% |
| 100 | 0.468 | 0.458 | 0.471 | 0.035 | 0.017 | 0.016 | 0.159 | 0.307 | 0.466 | 3.8% |
| 150 | 0.551 | 0.530 | 0.535 | 0.026 | 0.024 | 0.021 | 0.119 | 0.420 | 0.539 | 5.0% |
| 200 | 0.607 | 0.579 | 0.582 | 0.021 | 0.027 | 0.023 | 0.097 | 0.493 | 0.590 | 6.0% |
| 300 | 0.678 | 0.645 | 0.645 | 0.015 | 0.029 | 0.023 | 0.072 | 0.584 | 0.656 | 7.8% |
| 400 | 0.719 | 0.685 | 0.682 | 0.012 | 0.029 | 0.022 | 0.058 | 0.637 | 0.695 | 9.5% |
| 500 | 0.744 | 0.711 | 0.705 | 0.009 | 0.028 | 0.021 | 0.049 | 0.671 | 0.720 | 11.2% |
| 600 | 0.760 | 0.729 | 0.721 | 0.008 | 0.027 | 0.020 | 0.042 | 0.694 | 0.736 | 13.0% |
| 750 | 0.776 | 0.747 | 0.735 | 0.006 | 0.025 | 0.018 | 0.035 | 0.718 | 0.753 | 15.6% |
| 900 | 0.786 | 0.760 | 0.745 | 0.004 | 0.024 | 0.017 | 0.030 | 0.734 | 0.764 | 18.3% |

At 300 K the principal values are 0.628, 0.633 and 0.707, and the terms between branches give 89% of the mean. From 300 to 600 K the mean goes as T to the power 0.17, where particles with a classical heat capacity would give −1. The value at 50 K hangs on few modes, and is the least sure.

With the heat capacity C, the mean conductivity gives the diffusivity κ/C, which sets how fast a change of temperature spreads, and the effusivity √(κC), which sets how much heat a surface takes up.

| T (K) | κ (W/(m K)) | C (MJ/(m³ K)) | Diffusivity (mm²/s) | Effusivity (W √s/(m² K)) |
| --- | --- | --- | --- | --- |
| 100 | 0.466 | 1.33 | 0.349 | 790 |
| 300 | 0.656 | 2.53 | 0.260 | 1290 |
| 600 | 0.736 | 3.02 | 0.244 | 1490 |

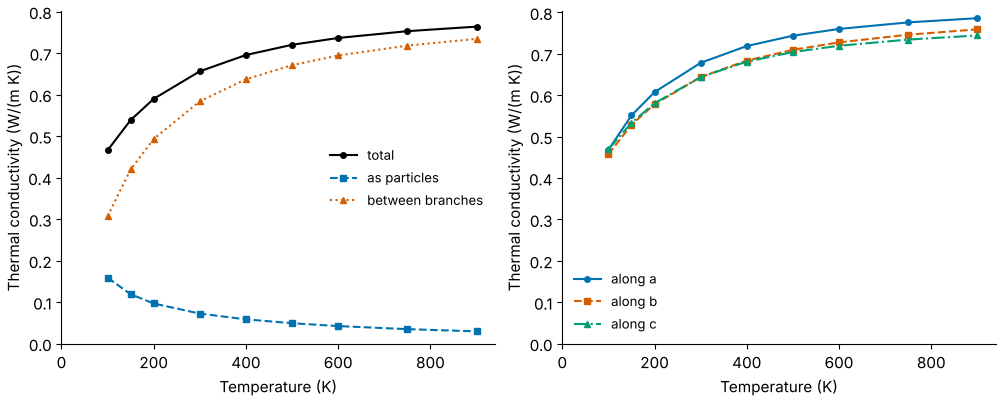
The lattice's thermal conductivity of F2-2, from the first run (on a mesh, with Lorentzian lines), as the mean over directions with its two parts (left), and in total along the conventional cell's axes (right).

#### Which phonons carry it

| Frequency (THz) | Particle conductivity at 300 K (mW/(m K)) |
| --- | --- |
| 0.00 to 1.39 | 20.4 |
| 1.39 to 2.77 | 12.3 |
| 2.77 to 4.16 | 9.2 |
| 4.16 to 5.55 | 6.9 |
| 5.55 to 6.94 | 5.3 |
| 6.94 to 8.32 | 3.7 |
| 8.32 to 9.71 | 1.6 |
| 9.71 to 11.10 | 1.4 |
| 11.10 to 12.48 | 1.4 |
| 12.48 to 13.87 | 1.6 |
| 13.87 to 15.26 | 1.9 |
| 15.26 to 16.65 | 1.3 |
| 16.65 to 18.03 | 0.2 |
| 18.03 to 19.42 | 1.1 |
| 19.42 to 20.81 | 0.0 |
| 20.81 to 22.20 | 0.0 |
| 22.20 to 23.58 | 0.1 |
| 23.58 to 24.97 | 0.9 |
| 24.97 to 26.36 | 0.9 |
| 26.36 to 27.74 | 2.0 |

| Mean free path up to (nm) | Share of the particle conductivity |
| --- | --- |
| 0.060 | 0.6% |
| 0.12 | 6.9% |
| 0.24 | 35.9% |
| 0.48 | 67.2% |
| 0.96 | 78.4% |
| 1.9 | 84.2% |
| 3.9 | 85.6% |
| 7.7 | 91.6% |

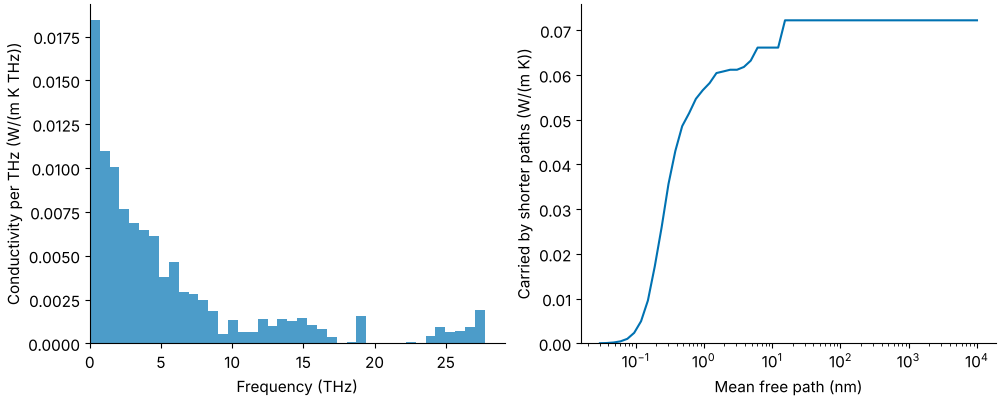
Which phonons of F2-2 carry the particle part of the conductivity at 300 K, by frequency (left) and accumulated over mean free path (right). Half of it comes from under 3.3 THz, and half from paths shorter than 0.30 nm.

Walls a distance L apart add a rate of about v/L to each mode. This is the mean conductivity with them, taking the terms between branches as unchanged, beside that of an isotopically pure crystal.

| T (K) | Large crystal | L = 10 nm | L = 30 nm | L = 100 nm | L = 1,000 nm | No isotopes |
| --- | --- | --- | --- | --- | --- | --- |
| 100 | 0.466 | 0.426 | 0.443 | 0.456 | 0.464 | 0.467 |
| 300 | 0.656 | 0.649 | 0.653 | 0.655 | 0.656 | 0.657 |
| 600 | 0.736 | 0.734 | 0.735 | 0.736 | 0.736 | 0.737 |

#### Convergence

At 300 K, as means over directions in W/(m K):

| Run | Wave vectors | Range of the constants (Å) | As particles | Between branches | Total |
| --- | --- | --- | --- | --- | --- |
| Main | 80 | 5.14 | 0.072 | 0.584 | 0.656 |
| Coarser mesh | 27 | 5.14 | 0.064 | 0.577 | 0.641 |
| Coarser mesh and shorter range | 27 | 4.22 | 0.058 | 0.580 | 0.639 |

The runs' differences give an error bar on the mean at 300 K. Where the finer mesh gives more, what a mesh misses is taken to go as its spacing.

| Source | Arithmetic | Change (W/(m K)) |
| --- | --- | --- |
| Mesh, carried on to an endless one | (0.656 − 0.641)/(∛(80/27) − 1) | 0.034 |
| Range of the constants | 0.639 − 0.641 | −0.002 |

The root of the sum of their squares is 0.034 W/(m K).

A finite mesh misses the longest sound waves, and relaxation times treat collisions that keep the crystal momentum as if they resisted the flow. Both tend to make the value too low, and leaving out four-phonon scattering and defects makes it too high.

### The polymorph's values

At 300 K the mean is 0.66 ± 0.03 W/(m K). That bar is the mean's alone, and covers the mesh and the range of the third-order constants, but those constants weren't tested against DFT for F2-2. It doesn't cover the harmonic supercell's size, four-phonon scattering, the shift of frequencies with temperature or defects, which may matter more.

At 300 K F2-2 conducts 0.678, 0.644 and 0.644 W/(m K) along its conventional axes a, b and c. Half of its particle part comes from mean free paths under 0.30 nm, and grains of 30 nm would bring the mean down to 0.653 W/(m K).

In F2-2 84% of the rms force at 600 K isn't harmonic, so its values at that temperature and above are rough. For Ag in F2-2 59% of the rms force isn't harmonic at 300 K, so that element's motion is rough from there. No separate long-range electric term is added to the phonons, so the splitting of longitudinal from transverse optical modes is missing at Γ and rough near it. The values are for a perfect crystal, and assume that the phase survives at each temperature.

The terms between branches here have Lorentzian lines, which overstate the pairs of modes that lie far apart in frequency. A rough test took the modes as damped oscillators instead, with 16 wave vectors, a small supercell and the widths found before. At 300 K it lowers the mean conductivity of F2-2 by 7%, or 7% in the worst direction. So the values with Lorentzians are probably too high by about that much, which their bars don't cover.

Further known sources of error: the Lorentzian lines, which overstate the terms between branches.

## Inelastic neutron scattering of polymorph F2-2

The phonons here are calculated in the learned interatomic potential that was used for the structure search.

A neutron that creates a phonon loses that phonon's energy, so the scattering at each momentum transfer Q maps the spectrum. For one mode of angular frequency ω and eigenvector e, the strength is |Σ b·exp(−Q·U·Q/2)·(Q·e)/√m|²·(n + 1)·ħ/(2ω). Σ runs over the primitive cell's N atoms, b is the natural element's coherent scattering length in pymatgen's table, U the atom's mean square displacement, m its mass and n the mode's occupation. The dynamical matrix is taken at Q with the atoms' positions in its phases, so e already holds the phase factor through which the atoms interfere. S(Q, E) is the sum of the strengths in an energy bin, averaged over the directions of Q, and divided by N and by the bin's width. Modes under 0.1 THz are left out.

### Polymorph F2-2

The phonons are the learned potential's, from a supercell of 3136 atoms. In each of 40 shells of Q, 0.25 1/Å thick, 100 vectors were drawn at random. The table gives S(Q, E) in thousandths of fm² per meV and atom, averaged over ranges of Q in 1/Å. Empty rows are skipped. Below the optical modes the scattering comes from few of the vectors, and is the least sure. Warming fills the low modes, but its thermal factor also weakens every one-phonon line, so the warm spectrum can lie under the cold one at high energies.

| Energy (meV) | 20 K, Q 0 to 2 | 20 K, Q 2 to 4 | 20 K, Q 4 to 6 | 20 K, Q 6 to 8 | 20 K, Q 8 to 10 | 300 K, Q 2 to 10 |
| --- | --- | --- | --- | --- | --- | --- |
| 0.0 to 2.6 | 0.9 | 11.3 | 27.5 | 59.6 | 73.4 | 183.1 |
| 2.6 to 5.2 | 2.4 | 30.6 | 76.9 | 130.0 | 203.0 | 329.1 |
| 5.2 to 7.8 | 2.8 | 35.3 | 91.0 | 164.6 | 243.0 | 299.1 |
| 7.8 to 10.4 | 2.6 | 30.1 | 79.4 | 142.0 | 211.4 | 212.7 |
| 10.4 to 13.0 | 2.5 | 24.5 | 66.5 | 121.9 | 175.3 | 152.7 |
| 13.0 to 15.7 | 2.6 | 24.3 | 65.1 | 116.8 | 165.8 | 126.7 |
| 15.7 to 18.3 | 2.3 | 20.2 | 54.7 | 101.8 | 139.7 | 96.5 |
| 18.3 to 20.9 | 2.1 | 18.0 | 47.4 | 85.4 | 121.5 | 75.3 |
| 20.9 to 23.5 | 2.2 | 17.8 | 49.6 | 87.0 | 124.1 | 70.8 |
| 23.5 to 26.1 | 1.5 | 10.9 | 30.1 | 53.1 | 75.7 | 41.1 |
| 26.1 to 28.7 | 1.3 | 9.7 | 27.5 | 43.9 | 69.5 | 34.8 |
| 28.7 to 31.3 | 1.3 | 10.8 | 28.1 | 49.7 | 73.0 | 35.4 |
| 31.3 to 33.9 | 1.2 | 8.7 | 23.3 | 39.1 | 59.9 | 27.5 |
| 33.9 to 36.5 | 1.0 | 7.0 | 19.2 | 30.5 | 44.7 | 20.5 |
| 36.5 to 39.1 | 0.8 | 6.5 | 17.4 | 30.6 | 44.7 | 19.2 |
| 39.1 to 41.7 | 0.9 | 7.0 | 18.2 | 31.1 | 46.3 | 19.1 |
| 41.7 to 44.4 | 0.9 | 6.2 | 16.6 | 27.7 | 40.9 | 16.8 |
| 44.4 to 47.0 | 0.8 | 5.1 | 13.8 | 23.6 | 34.4 | 13.3 |
| 47.0 to 49.6 | 0.8 | 5.8 | 16.0 | 27.2 | 40.1 | 15.6 |
| 49.6 to 52.2 | 0.8 | 5.0 | 13.1 | 22.3 | 33.9 | 13.3 |
| 52.2 to 54.8 | 0.7 | 4.4 | 11.4 | 19.6 | 29.4 | 11.5 |
| 54.8 to 57.4 | 1.2 | 7.6 | 19.5 | 33.2 | 50.9 | 19.8 |
| 57.4 to 60.0 | 1.2 | 6.7 | 17.9 | 31.9 | 48.9 | 18.5 |
| 60.0 to 62.6 | 0.7 | 4.2 | 11.1 | 18.6 | 29.5 | 11.2 |
| 62.6 to 65.2 | 0.9 | 4.4 | 11.8 | 20.4 | 30.7 | 12.0 |
| 65.2 to 67.8 | 0.6 | 3.2 | 8.4 | 14.8 | 22.2 | 8.8 |
| 67.8 to 70.4 | 0.5 | 2.6 | 6.4 | 11.0 | 17.7 | 6.7 |
| 70.4 to 73.1 | 0.1 | 0.6 | 1.8 | 3.2 | 4.9 | 1.9 |
| 75.7 to 78.3 | 0.3 | 1.6 | 4.2 | 7.5 | 12.1 | 4.8 |
| 78.3 to 80.9 | 0.2 | 1.2 | 3.2 | 5.9 | 9.1 | 3.6 |
| 91.3 to 93.9 | 0.1 | 0.8 | 1.9 | 3.5 | 4.9 | 2.0 |
| 93.9 to 96.5 | 0.0 | 0.0 | 0.0 | 0.0 | 0.0 | 0.0 |
| 96.5 to 99.1 | 0.2 | 2.2 | 4.9 | 9.9 | 14.1 | 5.3 |
| 99.1 to 101.8 | 0.6 | 4.6 | 10.4 | 20.2 | 29.5 | 10.9 |
| 101.8 to 104.4 | 0.7 | 4.2 | 9.3 | 17.7 | 25.5 | 9.5 |
| 104.4 to 107.0 | 0.9 | 4.0 | 9.3 | 18.3 | 26.7 | 9.5 |
| 107.0 to 109.6 | 0.8 | 4.2 | 9.4 | 19.1 | 26.9 | 9.7 |
| 109.6 to 112.2 | 0.4 | 2.4 | 5.4 | 10.4 | 14.5 | 5.2 |
| 112.2 to 114.8 | 0.2 | 1.1 | 2.4 | 4.8 | 6.6 | 2.4 |
| 114.8 to 117.4 | 0.0 | 0.0 | 0.0 | 0.1 | 0.2 | 0.1 |

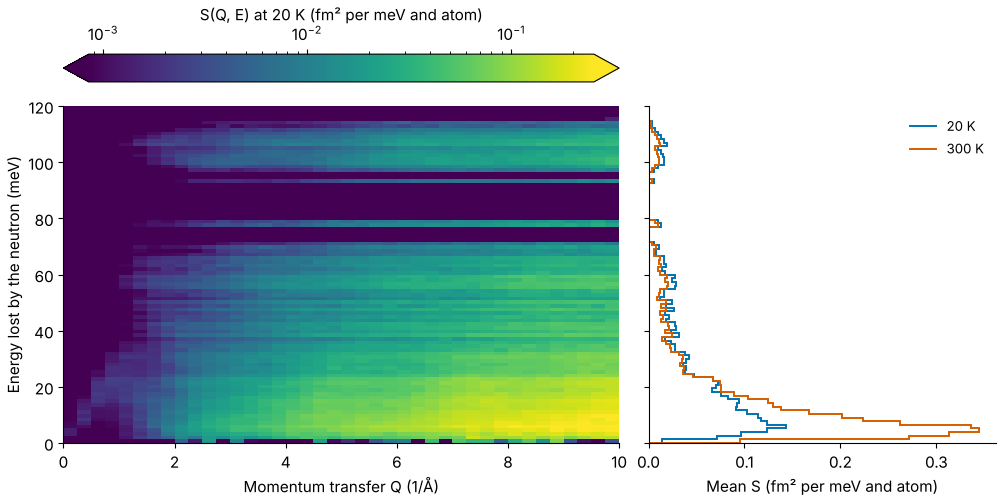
The coherent one-phonon scattering by a powder of F2-2 at 20 K (left, on a logarithmic scale), and its mean over Q from 2 to 10 1/Å at two temperatures (right). The speckle comes from sampling 100 vectors in each shell of Q.

These are the peaks of the mean spectrum at 20 K. A peak is a bin, 1.30 meV wide, that stands over three combined standard errors above the dip between it and any higher one. The search starts after the first bin that lies wholly above 0.1 THz, and at most the ten highest are listed.

| Energy (meV) | THz | S (fm² per meV and atom) | Standard error of S over ten batches of directions |
| --- | --- | --- | --- |
| 5.9 | 1.42 | 0.1431 | ±0.0013 |
| 21.5 | 5.20 | 0.0723 | ±0.0005 |
| 30.7 | 7.41 | 0.0419 | ±0.0004 |
| 38.5 | 9.31 | 0.0320 | ±0.0005 |
| 41.1 | 9.94 | 0.0281 | ±0.0003 |
| 45.0 | 10.88 | 0.0212 | ±0.0003 |
| 47.6 | 11.51 | 0.0262 | ±0.0004 |
| 50.2 | 12.14 | 0.0250 | ±0.0002 |
| 56.7 | 13.72 | 0.0282 | ±0.0004 |
| 59.4 | 14.35 | 0.0279 | ±0.0003 |

### Limits

As a test, six supercells were drawn from the harmonic phonons' own distribution of displacements, with zero-point motion. This is the rms force that the harmonic constants miss in them, as a share of the whole, at the first of 100, 300 and 600 K where it passes 40%. The test's supercell is smaller than the phonons', and has harmonic constants of its own. A large share need not shift an element's mean frequency much.

| T (K) | All atoms of F2-2 | O | Zn | As | Ag |
| --- | --- | --- | --- | --- | --- |
| 300 | 29% | 29% | 39% | 21% | 59% |
| 600 | 84% | 83% | 60% | 29% | 98% |

The bars cover the sampling alone. Incoherent scattering, absorption, scattering by several phonons and the modes' widths are left out, as is which Q and E an instrument can reach. In F2-2 84% of the rms force at 600 K isn't harmonic, so its values at that temperature and above are rough. For Ag in F2-2 59% of the rms force isn't harmonic at 300 K, so that element's motion is rough from there. No separate long-range electric term is added to the phonons, so the splitting of longitudinal from transverse optical modes is missing at Γ and rough near it.

## Powder patterns and thermal motion of polymorph F2-2

DFT here is VASP in r²SCAN+rVV10.

The phonons here are calculated in the learned interatomic potential that was used for the structure search.

A powder pattern is how a laboratory would recognise the phase. The lines' places follow from the cell by Bragg's law, λ = 2d sin θ, and their strengths from the structure factor F = Σ f·exp(−2π² g·U·g)·exp(2πi g·r), summed over the atoms. Here g is the reciprocal vector of length 1/d, r an atom's place, U its tensor of mean square displacements, and f its scattering strength. For X-rays f starts at the atomic number and falls with sin θ/λ, and for neutrons it's a fixed length, which doesn't grow with the atomic number. Both come from standard tables for neutral, natural atoms. The wavelength is set to λ = 1.5406 Å (copper Kα₁) throughout.

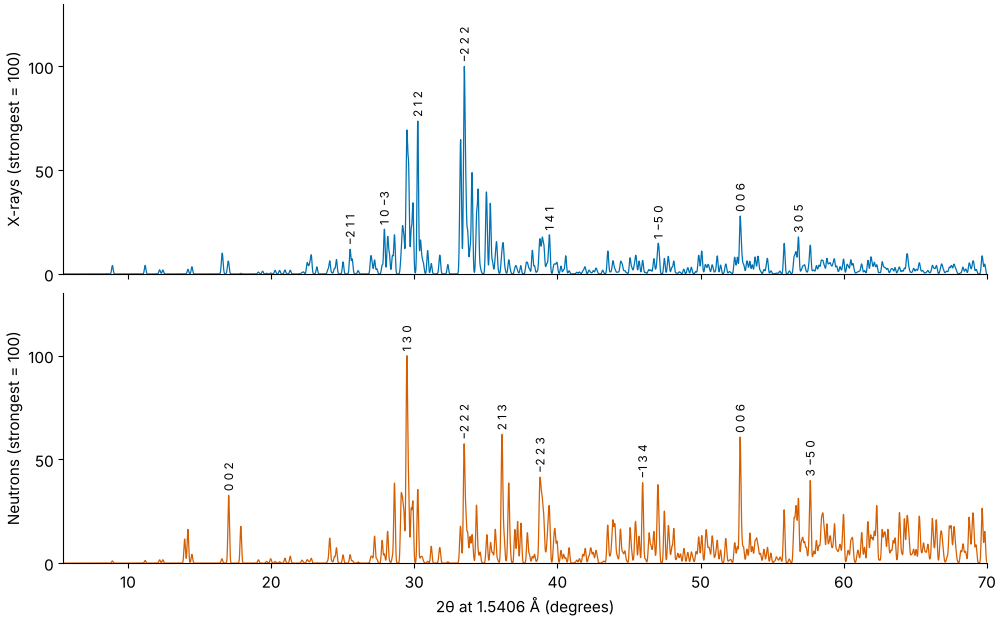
The calculated powder pattern of F2-2, for X-rays (top) and neutrons (bottom). Lines are given a full width of 0.12°, and some strong peaks are labelled, in the conventional cell of F2-2, by the reflection that adds the most at their top.

### Polymorph F2-2

DFT's static cell, in P1, has a = 7.826, b = 9.888 and c = 10.368 Å, with α = 91.1°, β = 91.1° and γ = 91.3°. The thermal strain comes from the learned potential's phonons in twelve strained cells. To first order it is the elastic compliance times Σ E·γ/V, where E is a mode's energy with its zero-point part, γ its Grüneisen tensor and V the volume. At 300 K that gives 0.86%, 0.26% and 0.34% along a, b and c. The cell then has a = 7.893, b = 9.914 and c = 10.403 Å, with α = 91.0°, β = 90.9° and γ = 91.1°, which is 1.5% larger in volume. The fractional coordinates are left as DFT's.

#### Thermal motion

An atom of mass m has U = Σ E·e·e*/(m·ω²), averaged over the mesh's wave vectors and summed over the branches, where E is a mode's energy with its zero-point part and e the atom's part of its eigenvector. These come from the learned potential's harmonic phonons, on a mesh of 8×6×6. A finite mesh misses a little of the longest waves' motion. At 300 K the distinct sites have the following, in Å², with B = 8π²U for the mean.

| Element and Wyckoff letter | x | y | z | Least U | Middle | Greatest | Mean U | B |
| --- | --- | --- | --- | --- | --- | --- | --- | --- |
| O a | 0.2159 | 0.6226 | 0.6458 | 0.0081 | 0.0163 | 0.0349 | 0.0198 | 1.56 |
| O a | 0.2362 | 0.6392 | 0.9284 | 0.0074 | 0.0089 | 0.0166 | 0.0110 | 0.86 |
| O a | 0.6951 | 0.3563 | 0.4198 | 0.0085 | 0.0105 | 0.0221 | 0.0137 | 1.08 |
| O a | 0.7277 | 0.3486 | 0.0654 | 0.0085 | 0.0092 | 0.0175 | 0.0117 | 0.93 |
| O a | 0.2810 | 0.1422 | 0.5508 | 0.0098 | 0.0112 | 0.0173 | 0.0128 | 1.01 |
| O a | 0.3015 | 0.0331 | 0.8270 | 0.0106 | 0.0182 | 0.0334 | 0.0207 | 1.64 |
| O a | 0.7811 | 0.8606 | 0.4465 | 0.0076 | 0.0120 | 0.0206 | 0.0134 | 1.06 |
| O a | 0.8007 | 0.9827 | 0.1661 | 0.0094 | 0.0200 | 0.0251 | 0.0182 | 1.43 |
| O a | 0.6325 | 0.6217 | 0.0791 | 0.0078 | 0.0089 | 0.0202 | 0.0123 | 0.97 |
| O a | 0.5816 | 0.6249 | 0.4308 | 0.0078 | 0.0097 | 0.0252 | 0.0142 | 1.12 |
| O a | 0.0537 | 0.3784 | 0.5478 | 0.0076 | 0.0093 | 0.0317 | 0.0162 | 1.28 |
| O a | 0.1153 | 0.3706 | 0.9288 | 0.0075 | 0.0102 | 0.0275 | 0.0151 | 1.19 |
| O a | 0.9922 | 0.1305 | 0.9904 | 0.0071 | 0.0113 | 0.0187 | 0.0124 | 0.98 |
| O a | 0.9173 | 0.1352 | 0.4412 | 0.0077 | 0.0095 | 0.0299 | 0.0157 | 1.24 |
| O a | 0.4136 | 0.8680 | 0.5451 | 0.0077 | 0.0106 | 0.0264 | 0.0149 | 1.18 |
| O a | 0.4866 | 0.8649 | 0.9886 | 0.0072 | 0.0094 | 0.0188 | 0.0118 | 0.93 |
| O a | 0.3523 | 0.4175 | 0.3904 | 0.0081 | 0.0100 | 0.0185 | 0.0122 | 0.97 |
| O a | 0.3956 | 0.4159 | 0.1205 | 0.0078 | 0.0103 | 0.0201 | 0.0128 | 1.01 |
| O a | 0.6325 | 0.0977 | 0.8974 | 0.0075 | 0.0134 | 0.0407 | 0.0205 | 1.62 |
| O a | 0.6146 | 0.0953 | 0.5869 | 0.0085 | 0.0129 | 0.0189 | 0.0134 | 1.06 |
| O a | 0.1120 | 0.9243 | 0.3841 | 0.0083 | 0.0108 | 0.0201 | 0.0131 | 1.03 |
| O a | 0.1318 | 0.9166 | 0.1084 | 0.0087 | 0.0089 | 0.0181 | 0.0119 | 0.94 |
| O a | 0.8894 | 0.5781 | 0.8959 | 0.0080 | 0.0113 | 0.0171 | 0.0121 | 0.96 |
| O a | 0.8671 | 0.6003 | 0.6052 | 0.0080 | 0.0115 | 0.0212 | 0.0136 | 1.07 |
| O a | 0.4476 | 0.0424 | 0.3430 | 0.0081 | 0.0122 | 0.0159 | 0.0121 | 0.96 |
| O a | 0.3864 | 0.1188 | 0.0802 | 0.0073 | 0.0119 | 0.0155 | 0.0116 | 0.92 |
| O a | 0.8892 | 0.8648 | 0.9254 | 0.0073 | 0.0142 | 0.0179 | 0.0131 | 1.04 |
| O a | 0.9943 | 0.9635 | 0.6382 | 0.0103 | 0.0179 | 0.0239 | 0.0174 | 1.37 |
| O a | 0.0915 | 0.6161 | 0.4041 | 0.0073 | 0.0119 | 0.0160 | 0.0117 | 0.93 |
| O a | 0.0577 | 0.5477 | 0.1351 | 0.0074 | 0.0116 | 0.0204 | 0.0131 | 1.04 |
| O a | 0.5251 | 0.4492 | 0.8761 | 0.0067 | 0.0109 | 0.0154 | 0.0110 | 0.87 |
| O a | 0.5184 | 0.4454 | 0.6282 | 0.0066 | 0.0118 | 0.0145 | 0.0110 | 0.87 |
| O a | 0.6105 | 0.6940 | 0.7536 | 0.0069 | 0.0088 | 0.0170 | 0.0109 | 0.86 |
| O a | 0.3496 | 0.7234 | 0.2439 | 0.0076 | 0.0091 | 0.0115 | 0.0094 | 0.74 |
| O a | 0.8166 | 0.3076 | 0.7422 | 0.0069 | 0.0104 | 0.0147 | 0.0107 | 0.84 |
| O a | 0.1391 | 0.2263 | 0.2437 | 0.0070 | 0.0099 | 0.0129 | 0.0099 | 0.78 |
| Zn a | 0.3987 | 0.5868 | 0.7678 | 0.0078 | 0.0123 | 0.0157 | 0.0119 | 0.94 |
| Zn a | 0.2089 | 0.2613 | 0.0689 | 0.0074 | 0.0094 | 0.0219 | 0.0129 | 1.02 |
| Zn a | 0.1778 | 0.2635 | 0.4243 | 0.0074 | 0.0103 | 0.0188 | 0.0122 | 0.96 |
| Zn a | 0.6961 | 0.7363 | 0.9298 | 0.0073 | 0.0084 | 0.0301 | 0.0153 | 1.21 |
| Zn a | 0.6651 | 0.7468 | 0.5767 | 0.0074 | 0.0096 | 0.0279 | 0.0149 | 1.18 |
| Zn a | 0.2927 | 0.7697 | 0.0719 | 0.0077 | 0.0080 | 0.0135 | 0.0097 | 0.77 |
| Zn a | 0.2679 | 0.7718 | 0.4123 | 0.0070 | 0.0103 | 0.0153 | 0.0109 | 0.86 |
| Zn a | 0.8141 | 0.2443 | 0.9140 | 0.0078 | 0.0098 | 0.0158 | 0.0111 | 0.88 |
| Zn a | 0.7973 | 0.2491 | 0.5660 | 0.0072 | 0.0105 | 0.0176 | 0.0118 | 0.93 |
| Zn a | 0.2222 | 0.0421 | 0.2463 | 0.0078 | 0.0098 | 0.0167 | 0.0114 | 0.90 |
| Zn a | 0.2765 | 0.5359 | 0.2483 | 0.0083 | 0.0091 | 0.0142 | 0.0105 | 0.83 |
| Zn a | 0.7480 | 0.4976 | 0.7454 | 0.0090 | 0.0097 | 0.0131 | 0.0106 | 0.84 |
| As a | 0.5385 | 0.4622 | 0.4672 | 0.0058 | 0.0071 | 0.0091 | 0.0073 | 0.58 |
| As a | 0.5701 | 0.4613 | 0.0371 | 0.0054 | 0.0065 | 0.0105 | 0.0075 | 0.59 |
| As a | 0.4473 | 0.0284 | 0.9480 | 0.0063 | 0.0069 | 0.0130 | 0.0087 | 0.69 |
| As a | 0.4388 | 0.0354 | 0.5074 | 0.0064 | 0.0072 | 0.0115 | 0.0084 | 0.66 |
| As a | 0.9473 | 0.9710 | 0.4789 | 0.0064 | 0.0076 | 0.0115 | 0.0085 | 0.67 |
| As a | 0.9424 | 0.9744 | 0.0478 | 0.0058 | 0.0085 | 0.0095 | 0.0079 | 0.63 |
| As a | 0.0691 | 0.5317 | 0.9710 | 0.0055 | 0.0066 | 0.0101 | 0.0074 | 0.59 |
| As a | 0.0578 | 0.5494 | 0.5532 | 0.0065 | 0.0067 | 0.0092 | 0.0074 | 0.59 |
| Ag a | 0.0931 | 0.1880 | 0.7387 | 0.0118 | 0.0179 | 0.0293 | 0.0197 | 1.55 |
| Ag a | 0.9058 | 0.3586 | 0.2588 | 0.0115 | 0.0206 | 0.0340 | 0.0221 | 1.74 |
| Ag a | 0.6013 | 0.8410 | 0.2471 | 0.0105 | 0.0166 | 0.0206 | 0.0159 | 1.26 |
| Ag a | 0.4521 | 0.2475 | 0.7451 | 0.0095 | 0.0157 | 0.0222 | 0.0158 | 1.25 |
| Ag a | 0.6410 | 0.1739 | 0.2267 | 0.0133 | 0.0278 | 0.0376 | 0.0262 | 2.07 |
| Ag a | 0.1622 | 0.8290 | 0.7662 | 0.0146 | 0.0249 | 0.1306 | 0.0567 | 4.48 |
| Ag a | 0.8355 | 0.6439 | 0.2783 | 0.0142 | 0.0240 | 0.0436 | 0.0273 | 2.15 |
| Ag a | 0.7344 | 0.9521 | 0.7399 | 0.0101 | 0.0140 | 0.0465 | 0.0235 | 1.86 |

| T (K) | Mean U of O | Mean U of Zn | Mean U of As | Mean U of Ag |
| --- | --- | --- | --- | --- |
| 0 | 0.0037 | 0.0021 | 0.0014 | 0.0026 |
| 100 | 0.0059 | 0.0045 | 0.0030 | 0.0090 |
| 200 | 0.0095 | 0.0081 | 0.0054 | 0.0174 |
| 300 | 0.0135 | 0.0119 | 0.0079 | 0.0259 |
| 400 | 0.0175 | 0.0158 | 0.0104 | 0.0344 |
| 600 | 0.0258 | 0.0236 | 0.0156 | 0.0516 |
| 900 | 0.0384 | 0.0353 | 0.0233 | 0.0773 |

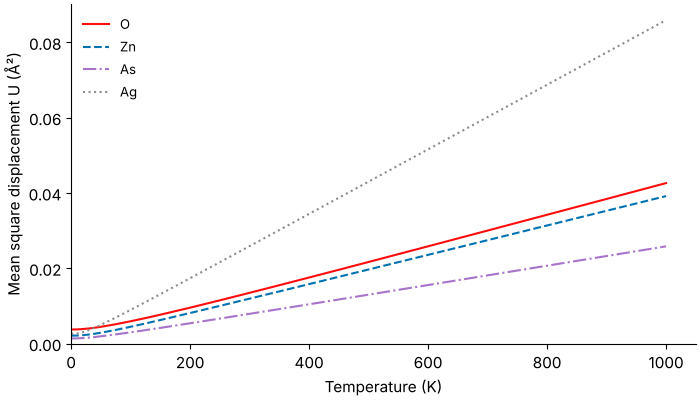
The harmonic mean square displacement along one direction in F2-2, averaged over directions and over each element's atoms. What remains at 0 K is zero-point motion.

#### The strongest X-ray line, worked through

For 2 1 2, d = 2.9525 Å, so 2θ = 30.25° and sin θ/λ = 0.1694 per Å. Each element's sum is over its atoms in the calculated cell of 64, and holds their phases and thermal factors.

| Element | f (electrons) | Sum, real part | Imaginary part |
| --- | --- | --- | --- |
| O | 6.15 | 0.182 | −1.458 |
| Zn | 25.39 | 0.893 | −1.141 |
| As | 27.47 | 0.640 | −4.786 |
| Ag | 40.00 | 0.473 | −5.204 |

Adding f times each sum gives |F| = 382.4 electrons. The line's strength is |F|² times the number of equivalent reflections, 2, times the Lorentz and polarisation factor (1 + cos²2θ)/(sin²θ·cos θ) = 26.6. Neutrons have the same form without the factor 1 + cos²2θ.

#### Lines

From 2θ = 3.1° to 70°, 630 distinct reflections reach 1% of the strongest for X-rays or for neutrons. These are the 150 strongest. Reflections that overlap are listed apart.

| h k l | d (Å) | 2θ (°) | Equivalents | X-ray F (electrons) | X-ray strength (strongest = 100) | Neutron F (fm) | Neutron strength (strongest = 100) |
| --- | --- | --- | --- | --- | --- | --- | --- |
| 1 0 −1 | 6.3372 | 13.96 | 2 | 2.5 | 0.0 | 21.8 | 22.0 |
| 1 0 1 | 6.2365 | 14.19 | 2 | 28.5 | 2.7 | 26.0 | 30.5 |
| 0 0 2 | 5.1998 | 17.04 | 2 | 55.1 | 6.9 | 44.4 | 62.2 |
| 0 2 0 | 4.9551 | 17.89 | 2 | 16.5 | 0.6 | 34.3 | 33.7 |
| 1 2 −1 | 3.8954 | 22.81 | 2 | 112.2 | 15.6 | 15.7 | 4.4 |
| 2 −1 0 | 3.6901 | 24.10 | 2 | 101.5 | 11.4 | 37.7 | 22.8 |
| 0 2 −2 | 3.6204 | 24.57 | 2 | 108.9 | 12.6 | 30.1 | 14.0 |
| −2 1 1 | 3.4873 | 25.52 | 2 | 148.0 | 21.5 | 23.2 | 7.7 |
| 0 3 0 | 3.3034 | 26.97 | 2 | 127.8 | 14.3 | 19.4 | 4.8 |
| −1 2 2 | 3.2722 | 27.23 | 2 | 119.8 | 12.3 | 44.0 | 24.6 |
| 1 2 2 | 3.2111 | 27.76 | 2 | 96.3 | 7.6 | 41.2 | 20.7 |
| 1 0 −3 | 3.1934 | 27.92 | 2 | 220.2 | 39.4 | 26.2 | 8.3 |
| 2 0 −2 | 3.1686 | 28.14 | 2 | 182.5 | 26.6 | 49.0 | 28.6 |
| 1 0 3 | 3.1545 | 28.27 | 2 | 144.5 | 16.5 | 11.5 | 1.6 |
| 0 3 1 | 3.1319 | 28.48 | 2 | 141.1 | 15.5 | 20.7 | 5.0 |
| 2 0 2 | 3.1182 | 28.60 | 2 | 100.7 | 7.8 | 36.6 | 15.5 |
| 2 −2 0 | 3.1159 | 28.63 | 2 | 187.2 | 27.0 | 71.4 | 58.9 |
| 1 −3 0 | 3.0682 | 29.08 | 2 | 129.6 | 12.5 | 69.8 | 54.5 |
| 2 2 0 | 3.0581 | 29.18 | 2 | 222.0 | 36.4 | 64.8 | 46.6 |
| 1 1 −3 | 3.0476 | 29.28 | 2 | 200.3 | 29.4 | 61.5 | 41.9 |
| −1 1 3 | 3.0315 | 29.44 | 2 | 234.7 | 39.9 | 61.4 | 41.2 |
| 1 −1 3 | 3.0273 | 29.48 | 2 | 221.3 | 35.4 | 62.6 | 42.7 |
| 1 3 0 | 3.0265 | 29.49 | 2 | 241.9 | 42.2 | 95.8 | 100.0 |
| −2 1 2 | 3.0218 | 29.54 | 2 | 206.0 | 30.5 | 51.2 | 28.5 |
| 2 1 −2 | 3.0143 | 29.61 | 2 | 338.7 | 82.1 | 73.3 | 58.2 |
| 2 −1 2 | 2.9970 | 29.79 | 2 | 226.9 | 36.4 | 66.0 | 46.7 |
| 1 1 3 | 2.9850 | 29.91 | 2 | 241.7 | 40.9 | 68.3 | 49.6 |
| 2 −2 1 | 2.9834 | 29.93 | 2 | 139.9 | 13.7 | 12.3 | 1.6 |
| 2 1 2 | 2.9525 | 30.25 | 2 | 382.4 | 100.0 | 78.4 | 63.8 |
| 1 −3 1 | 2.9513 | 30.26 | 2 | 203.5 | 28.3 | 18.8 | 3.7 |
| −1 3 1 | 2.9345 | 30.44 | 2 | 206.0 | 28.6 | 22.0 | 5.0 |
| 1 3 1 | 2.8881 | 30.94 | 2 | 177.7 | 20.6 | 12.9 | 1.7 |
| 0 2 −3 | 2.8652 | 31.19 | 2 | 119.5 | 9.1 | 39.7 | 15.4 |
| 1 2 −3 | 2.6954 | 33.21 | 2 | 347.9 | 67.7 | 51.5 | 23.1 |
| 1 −2 3 | 2.6908 | 33.27 | 2 | 358.0 | 71.4 | 43.3 | 16.3 |
| −2 2 2 | 2.6747 | 33.48 | 2 | 368.8 | 74.7 | 95.6 | 78.5 |
| −1 2 3 | 2.6733 | 33.49 | 2 | 320.4 | 56.3 | 37.9 | 12.4 |
| 2 −2 2 | 2.6708 | 33.53 | 2 | 336.4 | 62.0 | 53.4 | 24.4 |
| 2 2 −2 | 2.6643 | 33.61 | 2 | 328.6 | 58.8 | 66.7 | 38.0 |
| 1 −3 2 | 2.6547 | 33.74 | 2 | 256.6 | 35.6 | 55.5 | 26.1 |
| 1 3 −2 | 2.6424 | 33.90 | 2 | 198.6 | 21.1 | 53.0 | 23.6 |
| 1 2 3 | 2.6322 | 34.03 | 2 | 353.0 | 66.1 | 44.6 | 16.6 |
| −1 3 2 | 2.6304 | 34.06 | 2 | 207.6 | 22.8 | 26.9 | 6.0 |
| 2 2 2 | 2.6086 | 34.35 | 2 | 304.6 | 48.2 | 80.0 | 52.5 |
| 0 0 4 | 2.5999 | 34.47 | 2 | 371.1 | 71.0 | 31.5 | 8.1 |
| 3 0 −1 | 2.5602 | 35.02 | 2 | 292.0 | 42.5 | 21.0 | 3.5 |
| 2 −3 0 | 2.5571 | 35.06 | 2 | 245.4 | 29.9 | 43.1 | 14.7 |
| 3 0 1 | 2.5400 | 35.31 | 2 | 323.5 | 51.2 | 18.5 | 2.7 |
| 2 −1 3 | 2.5156 | 35.66 | 2 | 154.7 | 11.5 | 62.9 | 30.2 |
| 2 3 0 | 2.5092 | 35.76 | 2 | 230.5 | 25.3 | 21.8 | 3.6 |
| −3 1 1 | 2.4874 | 36.08 | 2 | 94.0 | 4.1 | 46.5 | 16.2 |
| 2 −3 1 | 2.4851 | 36.11 | 2 | 130.1 | 7.9 | 76.0 | 43.1 |
| 2 1 3 | 2.4836 | 36.14 | 2 | 44.4 | 0.9 | 75.6 | 42.7 |
| −2 3 1 | 2.4812 | 36.17 | 2 | 131.2 | 8.0 | 65.1 | 31.6 |
| 0 4 0 | 2.4776 | 36.23 | 2 | 201.6 | 18.8 | 15.2 | 1.7 |
| 3 −1 1 | 2.4742 | 36.28 | 2 | 46.1 | 1.0 | 52.2 | 20.2 |
| 2 3 −1 | 2.4530 | 36.60 | 2 | 158.9 | 11.4 | 95.6 | 66.6 |
| 2 3 1 | 2.4258 | 37.03 | 2 | 96.8 | 4.1 | 65.2 | 30.4 |
| 1 1 −4 | 2.4138 | 37.22 | 2 | 19.0 | 0.2 | 70.5 | 35.2 |
| −1 1 4 | 2.4009 | 37.43 | 2 | 65.3 | 1.8 | 45.4 | 14.4 |
| 1 −1 4 | 2.3981 | 37.47 | 2 | 42.6 | 0.8 | 58.9 | 24.2 |
| 1 1 4 | 2.3722 | 37.90 | 2 | 89.7 | 3.4 | 57.3 | 22.4 |
| 1 4 0 | 2.3509 | 38.25 | 2 | 224.8 | 20.7 | 29.9 | 6.0 |
| 2 2 −3 | 2.3213 | 38.76 | 2 | 123.8 | 6.1 | 70.1 | 32.3 |
| −2 2 3 | 2.3192 | 38.80 | 2 | 194.1 | 15.0 | 67.1 | 29.5 |
| 2 −2 3 | 2.3155 | 38.86 | 2 | 149.2 | 8.8 | 77.7 | 39.5 |
| −1 4 1 | 2.3109 | 38.94 | 2 | 231.2 | 21.1 | 72.5 | 34.2 |
| 3 2 0 | 2.3050 | 39.05 | 2 | 79.5 | 2.5 | 56.8 | 20.9 |
| 1 4 −1 | 2.3041 | 39.06 | 2 | 216.2 | 18.3 | 42.4 | 11.7 |
| −2 3 2 | 2.2916 | 39.28 | 2 | 115.4 | 5.1 | 45.7 | 13.4 |
| −3 2 1 | 2.2878 | 39.35 | 2 | 56.3 | 1.2 | 46.8 | 14.0 |
| −1 3 3 | 2.2857 | 39.39 | 2 | 133.6 | 6.9 | 54.1 | 18.7 |
| 1 4 1 | 2.2821 | 39.45 | 2 | 211.4 | 17.1 | 44.9 | 12.8 |
| 2 2 3 | 2.2663 | 39.74 | 2 | 129.9 | 6.4 | 49.2 | 15.2 |
| 3 2 −1 | 2.2615 | 39.83 | 2 | 127.5 | 6.1 | 65.5 | 26.8 |
| 0 4 2 | 2.2210 | 40.59 | 2 | 195.2 | 13.7 | 21.2 | 2.7 |
| −1 2 4 | 2.2089 | 40.82 | 2 | 88.8 | 2.8 | 48.5 | 14.1 |
| 3 −3 0 | 2.0772 | 43.53 | 2 | 206.1 | 13.1 | 63.7 | 21.7 |
| 3 1 −3 | 2.0642 | 43.82 | 2 | 80.7 | 2.0 | 55.0 | 16.0 |
| 2 −3 3 | 2.0612 | 43.89 | 2 | 139.0 | 5.8 | 74.1 | 29.0 |
| 2 3 −3 | 2.0567 | 43.99 | 2 | 93.1 | 2.6 | 59.8 | 18.8 |
| −2 3 3 | 2.0545 | 44.04 | 2 | 88.8 | 2.4 | 61.2 | 19.6 |
| 3 3 0 | 2.0387 | 44.40 | 2 | 134.2 | 5.3 | 69.4 | 24.9 |
| 2 3 3 | 2.0094 | 45.08 | 2 | 100.4 | 2.9 | 70.6 | 25.1 |
| 3 3 1 | 1.9916 | 45.51 | 2 | 200.0 | 11.1 | 58.8 | 17.1 |
| 1 1 −5 | 1.9838 | 45.70 | 2 | 167.5 | 7.7 | 65.6 | 21.2 |
| −1 1 5 | 1.9739 | 45.94 | 2 | 127.3 | 4.4 | 65.3 | 20.8 |
| −1 3 4 | 1.9734 | 45.95 | 2 | 122.4 | 4.1 | 86.2 | 36.2 |
| 1 1 5 | 1.9548 | 46.41 | 2 | 78.7 | 1.6 | 59.3 | 16.8 |
| 4 −1 0 | 1.9419 | 46.74 | 2 | 199.0 | 10.4 | 72.5 | 24.8 |
| 1 −5 0 | 1.9311 | 47.02 | 2 | 233.2 | 14.1 | 110.9 | 57.6 |
| 4 1 0 | 1.9277 | 47.11 | 2 | 209.3 | 11.3 | 59.5 | 16.5 |
| 1 5 0 | 1.9137 | 47.47 | 2 | 121.8 | 3.7 | 61.0 | 17.2 |
| −4 1 1 | 1.9134 | 47.48 | 2 | 184.9 | 8.6 | 70.2 | 22.7 |
| 4 1 −1 | 1.9022 | 47.78 | 2 | 157.7 | 6.2 | 58.5 | 15.6 |
| −1 5 1 | 1.8940 | 48.00 | 2 | 149.4 | 5.5 | 56.7 | 14.5 |
| 4 1 1 | 1.8887 | 48.14 | 2 | 174.3 | 7.4 | 70.6 | 22.4 |
| 1 5 −2 | 1.8087 | 50.41 | 2 | 116.4 | 3.0 | 72.0 | 21.6 |
| 4 1 2 | 1.7959 | 50.80 | 2 | 160.4 | 5.6 | 63.9 | 16.8 |
| 4 −2 2 | 1.7341 | 52.75 | 2 | 182.5 | 6.6 | 64.5 | 16.1 |
| 0 0 6 | 1.7333 | 52.77 | 2 | 424.2 | 35.8 | 150.2 | 87.1 |
| 0 1 −6 | 1.7127 | 53.46 | 2 | 118.2 | 2.7 | 67.2 | 17.1 |
| 4 1 −3 | 1.6991 | 53.92 | 2 | 90.1 | 1.5 | 63.7 | 15.2 |
| 0 2 −6 | 1.6455 | 55.83 | 2 | 190.9 | 6.4 | 64.0 | 14.5 |
| 3 0 −5 | 1.6449 | 55.85 | 2 | 333.8 | 19.5 | 95.8 | 32.3 |
| 0 2 6 | 1.6268 | 56.52 | 2 | 204.9 | 7.1 | 84.8 | 24.9 |
| −3 1 5 | 1.6220 | 56.71 | 2 | 143.3 | 3.5 | 64.2 | 14.2 |
| 3 0 5 | 1.6184 | 56.84 | 2 | 432.4 | 31.4 | 128.1 | 56.2 |
| 1 −6 1 | 1.6071 | 57.28 | 2 | 163.9 | 4.4 | 64.8 | 14.2 |
| 3 −5 0 | 1.5978 | 57.65 | 2 | 280.7 | 12.8 | 104.1 | 36.3 |
| 2 0 −6 | 1.5967 | 57.69 | 2 | 245.3 | 9.8 | 83.0 | 23.1 |
| 1 6 −1 | 1.5966 | 57.69 | 2 | 162.4 | 4.3 | 69.2 | 16.0 |
| −3 5 1 | 1.5781 | 58.43 | 2 | 168.2 | 4.5 | 69.3 | 15.8 |
| 2 0 6 | 1.5773 | 58.47 | 2 | 160.7 | 4.1 | 75.4 | 18.6 |
| 1 4 −5 | 1.5753 | 58.55 | 2 | 210.9 | 7.0 | 76.7 | 19.2 |
| 1 −4 5 | 1.5751 | 58.56 | 2 | 117.3 | 2.2 | 67.5 | 14.9 |
| 3 4 3 | 1.5724 | 58.67 | 2 | 191.5 | 5.7 | 84.9 | 23.5 |
| 3 5 0 | 1.5685 | 58.83 | 2 | 291.5 | 13.2 | 103.7 | 34.9 |
| −1 4 5 | 1.5556 | 59.36 | 2 | 232.1 | 8.2 | 90.6 | 26.3 |
| 1 4 5 | 1.5408 | 59.99 | 2 | 186.0 | 5.1 | 81.7 | 21.0 |
| 4 4 0 | 1.5290 | 60.50 | 2 | 190.8 | 5.3 | 69.8 | 15.2 |
| 3 2 5 | 1.5268 | 60.60 | 2 | 123.1 | 2.2 | 72.4 | 16.3 |
| 5 −2 0 | 1.5122 | 61.25 | 2 | 183.3 | 4.8 | 69.1 | 14.6 |
| 0 6 −3 | 1.5018 | 61.72 | 2 | 216.1 | 6.5 | 75.2 | 17.1 |
| 5 2 0 | 1.4955 | 62.01 | 2 | 191.3 | 5.1 | 79.6 | 19.0 |
| 3 −4 4 | 1.4929 | 62.13 | 2 | 188.7 | 4.9 | 69.2 | 14.3 |
| 2 4 −5 | 1.4889 | 62.31 | 2 | 155.2 | 3.3 | 89.1 | 23.7 |
| 2 −4 5 | 1.4885 | 62.33 | 2 | 167.9 | 3.8 | 77.7 | 18.0 |
| 5 1 2 | 1.4811 | 62.68 | 2 | 163.0 | 3.6 | 67.9 | 13.6 |
| 0 6 3 | 1.4806 | 62.70 | 2 | 227.6 | 7.0 | 74.6 | 16.4 |
| 1 6 −3 | 1.4725 | 63.08 | 2 | 139.6 | 2.6 | 86.9 | 22.1 |
| 1 0 −7 | 1.4645 | 63.47 | 2 | 33.0 | 0.1 | 73.5 | 15.7 |
| −1 6 3 | 1.4617 | 63.60 | 2 | 112.1 | 1.6 | 69.1 | 13.8 |
| 1 0 7 | 1.4556 | 63.90 | 2 | 190.6 | 4.7 | 115.8 | 38.5 |
| 1 6 3 | 1.4489 | 64.23 | 2 | 166.5 | 3.5 | 99.2 | 28.1 |
| 5 0 −3 | 1.4454 | 64.41 | 2 | 214.7 | 5.9 | 75.2 | 16.1 |
| 3 5 −3 | 1.4423 | 64.56 | 2 | 96.4 | 1.2 | 75.6 | 16.2 |
| −4 1 5 | 1.4286 | 65.26 | 2 | 172.5 | 3.7 | 72.4 | 14.6 |
| 5 1 −3 | 1.4283 | 65.27 | 2 | 142.0 | 2.5 | 70.4 | 13.8 |
| 3 −6 0 | 1.4111 | 66.17 | 2 | 146.6 | 2.6 | 85.1 | 19.8 |
| 0 6 −4 | 1.4058 | 66.45 | 2 | 158.3 | 3.0 | 96.0 | 25.1 |
| 1 7 0 | 1.3889 | 67.37 | 2 | 146.8 | 2.5 | 73.3 | 14.3 |
| 3 6 0 | 1.3868 | 67.48 | 2 | 116.0 | 1.5 | 75.7 | 15.2 |
| 0 6 4 | 1.3828 | 67.71 | 2 | 195.7 | 4.4 | 80.3 | 17.1 |
| 3 −6 2 | 1.3641 | 68.76 | 2 | 234.9 | 6.1 | 102.2 | 27.1 |
| 2 −5 5 | 1.3606 | 68.97 | 2 | 171.6 | 3.2 | 76.4 | 15.1 |
| −3 6 2 | 1.3595 | 69.03 | 2 | 231.5 | 5.9 | 94.2 | 22.9 |
| 2 5 −5 | 1.3584 | 69.09 | 2 | 221.1 | 5.4 | 82.9 | 17.7 |
| 1 7 −2 | 1.3489 | 69.65 | 2 | 264.2 | 7.5 | 83.5 | 17.8 |
| 3 6 −2 | 1.3481 | 69.69 | 2 | 218.8 | 5.2 | 79.3 | 16.0 |

### Limits

As a test, six supercells were drawn from the harmonic phonons' own distribution of displacements, with zero-point motion. This is the rms force that the harmonic constants miss in them, as a share of the whole, at the first of 100, 300 and 600 K where it passes 40%. The test's supercell is smaller than the phonons', and has harmonic constants of its own. A large share need not shift an element's mean frequency much.

| T (K) | All atoms of F2-2 | O | Zn | As | Ag |
| --- | --- | --- | --- | --- | --- |
| 300 | 29% | 29% | 39% | 21% | 59% |
| 600 | 84% | 83% | 60% | 29% | 98% |

Texture, absorption, anomalous scattering and diffuse scattering are left out. In F2-2 84% of the rms force at 600 K isn't harmonic, so its values at that temperature and above are rough. For Ag in F2-2 59% of the rms force isn't harmonic at 300 K, so that element's motion is rough from there. No separate long-range electric term is added to the phonons, so the splitting of longitudinal from transverse optical modes is missing at Γ and rough near it.

The expansion behind the warm cell proved to hang on the size of the strains used to find it, so that cell and its lines' angles are rough.

## Local structure and the atoms' vibrations of polymorph F2-2

The phonons here are calculated in the learned interatomic potential that was used for the structure search.

Total scattering and X-ray absorption fine structure see distances between atoms, blurred by vibration. Neighbours tend to move together, so the blur is less than their separate motions would give. For two atoms joined by the unit vector d, the mean square relative displacement is σ² = d·U₁·d + d·U₂·d − 2⟨(d·u₁)(d·u₂)⟩, where U is an atom's own mean square displacement and the last term is summed over all the phonons with their phases.

### Polymorph F2-2

The phonons are the learned potential's, from a supercell of 3136 atoms and a mesh of 8×6×6 wave vectors. Distances are those of its static structure, with no thermal expansion.

#### Near contacts

Each row is a set of contacts that symmetry makes equal, in the first shell of its two elements. Two elements are listed if their shortest distance is within 1.25 times the larger of their nearest-neighbour distances. A shell ends at the widest gap in their distances that begins within 1.35 times the shortest. σ² is in Å². The last column is the share of the two atoms' separate motion at 300 K that their moving together removes.

| Pair | Length (Å) | In the primitive cell | σ² at 20 K | σ² at 100 K | σ² at 200 K | σ² at 300 K | σ² at 450 K | σ² at 600 K | Correlation |
| --- | --- | --- | --- | --- | --- | --- | --- | --- | --- |
| Zn–O | 1.902 | 1 | 0.0024 | 0.0025 | 0.0027 | 0.0031 | 0.0040 | 0.0049 | 82% |
| Zn–O | 1.911 | 1 | 0.0024 | 0.0025 | 0.0028 | 0.0032 | 0.0041 | 0.0051 | 78% |
| Zn–O | 1.915 | 1 | 0.0025 | 0.0025 | 0.0028 | 0.0033 | 0.0043 | 0.0053 | 77% |
| Zn–O | 1.916 | 1 | 0.0025 | 0.0026 | 0.0028 | 0.0033 | 0.0042 | 0.0053 | 79% |
| Zn–O | 1.921 | 1 | 0.0025 | 0.0026 | 0.0029 | 0.0034 | 0.0043 | 0.0054 | 80% |
| Zn–O | 1.922 | 1 | 0.0026 | 0.0027 | 0.0029 | 0.0034 | 0.0044 | 0.0054 | 81% |
| Zn–O | 1.934 | 1 | 0.0025 | 0.0026 | 0.0031 | 0.0038 | 0.0050 | 0.0063 | 77% |
| Zn–O | 1.937 | 1 | 0.0026 | 0.0027 | 0.0030 | 0.0036 | 0.0046 | 0.0057 | 76% |
| Zn–O | 1.945 | 1 | 0.0028 | 0.0029 | 0.0032 | 0.0038 | 0.0049 | 0.0061 | 80% |
| Zn–O | 1.947 | 1 | 0.0027 | 0.0028 | 0.0033 | 0.0039 | 0.0052 | 0.0065 | 78% |
| Zn–O | 1.951 | 1 | 0.0027 | 0.0028 | 0.0032 | 0.0038 | 0.0049 | 0.0062 | 77% |
| Zn–O | 1.955 | 1 | 0.0028 | 0.0029 | 0.0033 | 0.0039 | 0.0051 | 0.0064 | 81% |
| Zn–O | 1.958 | 1 | 0.0028 | 0.0029 | 0.0034 | 0.0040 | 0.0053 | 0.0067 | 78% |
| Zn–O | 1.960 | 1 | 0.0028 | 0.0029 | 0.0034 | 0.0041 | 0.0053 | 0.0067 | 73% |
| Zn–O | 1.961 | 1 | 0.0028 | 0.0029 | 0.0034 | 0.0040 | 0.0053 | 0.0067 | 77% |
| Zn–O | 1.962 | 1 | 0.0028 | 0.0030 | 0.0036 | 0.0044 | 0.0058 | 0.0073 | 71% |
| Zn–O | 1.964 | 1 | 0.0027 | 0.0028 | 0.0033 | 0.0040 | 0.0053 | 0.0067 | 78% |
| Zn–O | 1.965 | 1 | 0.0030 | 0.0031 | 0.0035 | 0.0042 | 0.0055 | 0.0070 | 82% |
| Zn–O | 1.968 | 1 | 0.0028 | 0.0030 | 0.0035 | 0.0042 | 0.0056 | 0.0071 | 79% |
| Zn–O | 1.968 | 1 | 0.0027 | 0.0029 | 0.0034 | 0.0042 | 0.0055 | 0.0070 | 82% |
| Zn–O | 1.975 | 1 | 0.0029 | 0.0030 | 0.0036 | 0.0044 | 0.0058 | 0.0074 | 73% |
| Zn–O | 1.978 | 1 | 0.0030 | 0.0031 | 0.0036 | 0.0044 | 0.0059 | 0.0074 | 78% |
| Zn–O | 1.984 | 1 | 0.0030 | 0.0031 | 0.0037 | 0.0045 | 0.0060 | 0.0076 | 75% |
| Zn–O | 1.985 | 1 | 0.0028 | 0.0030 | 0.0037 | 0.0047 | 0.0063 | 0.0080 | 76% |
| Zn–O | 1.985 | 1 | 0.0029 | 0.0030 | 0.0035 | 0.0043 | 0.0056 | 0.0071 | 74% |
| Zn–O | 1.987 | 1 | 0.0030 | 0.0031 | 0.0037 | 0.0045 | 0.0060 | 0.0076 | 71% |
| Zn–O | 1.993 | 1 | 0.0031 | 0.0032 | 0.0038 | 0.0046 | 0.0062 | 0.0079 | 73% |
| Zn–O | 1.994 | 1 | 0.0029 | 0.0031 | 0.0036 | 0.0044 | 0.0059 | 0.0075 | 74% |
| Zn–O | 1.996 | 1 | 0.0031 | 0.0032 | 0.0039 | 0.0049 | 0.0065 | 0.0083 | 75% |
| Zn–O | 1.998 | 1 | 0.0031 | 0.0033 | 0.0039 | 0.0049 | 0.0065 | 0.0083 | 75% |
| Zn–O | 1.999 | 1 | 0.0029 | 0.0033 | 0.0043 | 0.0055 | 0.0075 | 0.0097 | 79% |
| Zn–O | 2.001 | 1 | 0.0031 | 0.0033 | 0.0039 | 0.0048 | 0.0064 | 0.0081 | 74% |
| Zn–O | 2.015 | 1 | 0.0031 | 0.0034 | 0.0042 | 0.0053 | 0.0072 | 0.0092 | 74% |
| Zn–O | 2.015 | 1 | 0.0032 | 0.0034 | 0.0041 | 0.0051 | 0.0069 | 0.0088 | 77% |
| Zn–O | 2.016 | 1 | 0.0031 | 0.0033 | 0.0039 | 0.0049 | 0.0066 | 0.0084 | 74% |
| Zn–O | 2.026 | 1 | 0.0034 | 0.0035 | 0.0043 | 0.0053 | 0.0072 | 0.0092 | 73% |
| Zn–O | 2.027 | 1 | 0.0034 | 0.0037 | 0.0046 | 0.0058 | 0.0080 | 0.0103 | 70% |
| Zn–O | 2.031 | 1 | 0.0032 | 0.0035 | 0.0044 | 0.0056 | 0.0077 | 0.0099 | 68% |
| Zn–O | 2.038 | 1 | 0.0033 | 0.0039 | 0.0053 | 0.0070 | 0.0098 | 0.0127 | 73% |
| Zn–O | 2.043 | 1 | 0.0033 | 0.0037 | 0.0047 | 0.0060 | 0.0083 | 0.0107 | 69% |
| Zn–O | 2.045 | 1 | 0.0034 | 0.0037 | 0.0048 | 0.0063 | 0.0086 | 0.0111 | 73% |
| Zn–O | 2.061 | 1 | 0.0035 | 0.0039 | 0.0050 | 0.0064 | 0.0089 | 0.0114 | 67% |
| Zn–O | 2.076 | 1 | 0.0037 | 0.0045 | 0.0064 | 0.0087 | 0.0123 | 0.0160 | 68% |
| Zn–O | 2.104 | 1 | 0.0041 | 0.0061 | 0.0096 | 0.0134 | 0.0194 | 0.0255 | 63% |
| Zn–O | 2.137 | 1 | 0.0045 | 0.0058 | 0.0087 | 0.0121 | 0.0173 | 0.0227 | 62% |
| Zn–O | 2.209 | 1 | 0.0049 | 0.0061 | 0.0090 | 0.0123 | 0.0177 | 0.0232 | 42% |
| Zn–O | 2.222 | 1 | 0.0053 | 0.0077 | 0.0124 | 0.0176 | 0.0256 | 0.0337 | 26% |
| Zn–O | 2.224 | 1 | 0.0053 | 0.0074 | 0.0117 | 0.0165 | 0.0239 | 0.0315 | 35% |
| Zn–O | 2.250 | 1 | 0.0054 | 0.0070 | 0.0108 | 0.0150 | 0.0217 | 0.0286 | 30% |
| Zn–O | 2.258 | 1 | 0.0064 | 0.0115 | 0.0201 | 0.0290 | 0.0428 | 0.0566 | 23% |
| Zn–O | 2.275 | 1 | 0.0064 | 0.0118 | 0.0206 | 0.0299 | 0.0441 | 0.0584 | 25% |
| Zn–O | 2.318 | 1 | 0.0061 | 0.0093 | 0.0153 | 0.0219 | 0.0320 | 0.0423 | 16% |
| Zn–O | 2.333 | 1 | 0.0079 | 0.0122 | 0.0204 | 0.0294 | 0.0433 | 0.0574 | −1% |
| Zn–O | 2.355 | 1 | 0.0069 | 0.0123 | 0.0213 | 0.0309 | 0.0455 | 0.0603 | 1% |
| Zn–O | 2.357 | 1 | 0.0061 | 0.0092 | 0.0152 | 0.0216 | 0.0317 | 0.0418 | 9% |
| Zn–O | 2.473 | 1 | 0.0073 | 0.0131 | 0.0228 | 0.0331 | 0.0488 | 0.0647 | −6% |
| As–O | 1.661 | 1 | 0.0015 | 0.0015 | 0.0015 | 0.0015 | 0.0017 | 0.0019 | 92% |
| As–O | 1.665 | 1 | 0.0015 | 0.0015 | 0.0015 | 0.0016 | 0.0018 | 0.0020 | 90% |
| As–O | 1.670 | 1 | 0.0015 | 0.0015 | 0.0015 | 0.0016 | 0.0018 | 0.0021 | 93% |
| As–O | 1.673 | 1 | 0.0015 | 0.0015 | 0.0015 | 0.0016 | 0.0018 | 0.0020 | 90% |
| As–O | 1.675 | 1 | 0.0015 | 0.0015 | 0.0016 | 0.0016 | 0.0018 | 0.0021 | 89% |
| As–O | 1.675 | 1 | 0.0015 | 0.0015 | 0.0015 | 0.0016 | 0.0018 | 0.0020 | 90% |
| As–O | 1.676 | 1 | 0.0015 | 0.0015 | 0.0015 | 0.0016 | 0.0018 | 0.0021 | 89% |
| As–O | 1.676 | 1 | 0.0015 | 0.0015 | 0.0015 | 0.0016 | 0.0018 | 0.0020 | 90% |
| As–O | 1.678 | 1 | 0.0015 | 0.0015 | 0.0015 | 0.0016 | 0.0018 | 0.0021 | 90% |
| As–O | 1.678 | 1 | 0.0015 | 0.0015 | 0.0016 | 0.0016 | 0.0018 | 0.0021 | 90% |
| As–O | 1.679 | 1 | 0.0015 | 0.0015 | 0.0015 | 0.0016 | 0.0018 | 0.0021 | 91% |
| As–O | 1.679 | 1 | 0.0015 | 0.0015 | 0.0016 | 0.0016 | 0.0018 | 0.0021 | 92% |
| As–O | 1.681 | 1 | 0.0015 | 0.0016 | 0.0016 | 0.0016 | 0.0018 | 0.0021 | 90% |
| As–O | 1.682 | 1 | 0.0015 | 0.0015 | 0.0015 | 0.0016 | 0.0018 | 0.0020 | 90% |
| As–O | 1.682 | 1 | 0.0015 | 0.0015 | 0.0016 | 0.0016 | 0.0019 | 0.0021 | 90% |
| As–O | 1.682 | 1 | 0.0015 | 0.0015 | 0.0016 | 0.0016 | 0.0018 | 0.0021 | 87% |
| As–O | 1.684 | 1 | 0.0016 | 0.0016 | 0.0016 | 0.0017 | 0.0019 | 0.0022 | 89% |
| As–O | 1.687 | 1 | 0.0016 | 0.0016 | 0.0016 | 0.0017 | 0.0019 | 0.0021 | 90% |
| As–O | 1.690 | 1 | 0.0015 | 0.0015 | 0.0016 | 0.0016 | 0.0018 | 0.0021 | 90% |
| As–O | 1.691 | 1 | 0.0016 | 0.0016 | 0.0016 | 0.0017 | 0.0019 | 0.0022 | 87% |
| As–O | 1.692 | 1 | 0.0016 | 0.0016 | 0.0016 | 0.0017 | 0.0020 | 0.0023 | 87% |
| As–O | 1.692 | 1 | 0.0016 | 0.0016 | 0.0016 | 0.0017 | 0.0019 | 0.0022 | 88% |
| As–O | 1.693 | 1 | 0.0016 | 0.0016 | 0.0016 | 0.0017 | 0.0019 | 0.0022 | 90% |
| As–O | 1.694 | 1 | 0.0016 | 0.0016 | 0.0017 | 0.0018 | 0.0020 | 0.0023 | 88% |
| As–O | 1.695 | 1 | 0.0016 | 0.0016 | 0.0016 | 0.0017 | 0.0019 | 0.0022 | 90% |
| As–O | 1.696 | 1 | 0.0016 | 0.0016 | 0.0016 | 0.0017 | 0.0019 | 0.0023 | 92% |
| As–O | 1.697 | 1 | 0.0016 | 0.0016 | 0.0016 | 0.0017 | 0.0019 | 0.0022 | 89% |
| As–O | 1.698 | 1 | 0.0016 | 0.0016 | 0.0017 | 0.0017 | 0.0020 | 0.0023 | 87% |
| As–O | 1.699 | 1 | 0.0016 | 0.0016 | 0.0016 | 0.0017 | 0.0019 | 0.0023 | 88% |
| As–O | 1.702 | 1 | 0.0016 | 0.0016 | 0.0017 | 0.0018 | 0.0020 | 0.0023 | 88% |
| As–O | 1.704 | 1 | 0.0016 | 0.0016 | 0.0016 | 0.0017 | 0.0019 | 0.0022 | 90% |
| As–O | 1.719 | 1 | 0.0017 | 0.0017 | 0.0018 | 0.0019 | 0.0021 | 0.0025 | 87% |
| Ag–O | 2.246 | 1 | 0.0034 | 0.0040 | 0.0054 | 0.0071 | 0.0099 | 0.0129 | 73% |
| Ag–O | 2.263 | 1 | 0.0034 | 0.0038 | 0.0049 | 0.0063 | 0.0087 | 0.0112 | 69% |
| Ag–O | 2.279 | 1 | 0.0035 | 0.0043 | 0.0061 | 0.0082 | 0.0116 | 0.0152 | 66% |
| Ag–O | 2.310 | 1 | 0.0037 | 0.0043 | 0.0061 | 0.0083 | 0.0117 | 0.0153 | 78% |
| Ag–O | 2.318 | 1 | 0.0039 | 0.0044 | 0.0059 | 0.0078 | 0.0110 | 0.0142 | 70% |
| Ag–O | 2.322 | 1 | 0.0042 | 0.0053 | 0.0077 | 0.0105 | 0.0151 | 0.0197 | 77% |
| Ag–O | 2.338 | 1 | 0.0037 | 0.0045 | 0.0063 | 0.0085 | 0.0121 | 0.0157 | 67% |
| Ag–O | 2.344 | 1 | 0.0040 | 0.0047 | 0.0066 | 0.0088 | 0.0125 | 0.0163 | 65% |
| Ag–O | 2.361 | 1 | 0.0049 | 0.0067 | 0.0105 | 0.0147 | 0.0213 | 0.0281 | 73% |
| Ag–O | 2.363 | 1 | 0.0045 | 0.0061 | 0.0093 | 0.0130 | 0.0187 | 0.0246 | 73% |
| Ag–O | 2.377 | 1 | 0.0043 | 0.0062 | 0.0099 | 0.0139 | 0.0202 | 0.0266 | 49% |
| Ag–O | 2.393 | 1 | 0.0042 | 0.0059 | 0.0092 | 0.0128 | 0.0184 | 0.0242 | 52% |
| Ag–O | 2.398 | 1 | 0.0041 | 0.0050 | 0.0072 | 0.0098 | 0.0140 | 0.0184 | 55% |
| Ag–O | 2.408 | 1 | 0.0046 | 0.0063 | 0.0096 | 0.0134 | 0.0194 | 0.0256 | 58% |
| Ag–O | 2.417 | 1 | 0.0052 | 0.0075 | 0.0120 | 0.0170 | 0.0247 | 0.0326 | 54% |
| Ag–O | 2.433 | 1 | 0.0045 | 0.0064 | 0.0103 | 0.0145 | 0.0210 | 0.0277 | 50% |
| Ag–O | 2.449 | 1 | 0.0046 | 0.0069 | 0.0110 | 0.0156 | 0.0227 | 0.0299 | 47% |
| Ag–O | 2.456 | 1 | 0.0048 | 0.0075 | 0.0123 | 0.0174 | 0.0254 | 0.0335 | 43% |
| Ag–O | 2.457 | 1 | 0.0051 | 0.0070 | 0.0110 | 0.0154 | 0.0224 | 0.0295 | 50% |
| Ag–O | 2.461 | 1 | 0.0052 | 0.0069 | 0.0106 | 0.0149 | 0.0216 | 0.0284 | 44% |
| Ag–O | 2.476 | 1 | 0.0047 | 0.0065 | 0.0102 | 0.0143 | 0.0208 | 0.0274 | 38% |
| Ag–O | 2.496 | 1 | 0.0044 | 0.0066 | 0.0107 | 0.0151 | 0.0219 | 0.0289 | 36% |
| Ag–O | 2.500 | 1 | 0.0055 | 0.0091 | 0.0152 | 0.0217 | 0.0318 | 0.0421 | 54% |
| Ag–O | 2.507 | 1 | 0.0068 | 0.0114 | 0.0196 | 0.0284 | 0.0418 | 0.0554 | 35% |
| Ag–O | 2.530 | 1 | 0.0058 | 0.0075 | 0.0115 | 0.0162 | 0.0235 | 0.0310 | 54% |
| Ag–O | 2.535 | 1 | 0.0064 | 0.0098 | 0.0163 | 0.0235 | 0.0344 | 0.0455 | 48% |
| Ag–O | 2.561 | 1 | 0.0077 | 0.0120 | 0.0204 | 0.0295 | 0.0435 | 0.0576 | 46% |
| Ag–O | 2.563 | 1 | 0.0061 | 0.0100 | 0.0168 | 0.0241 | 0.0354 | 0.0468 | 24% |
| Ag–O | 2.576 | 1 | 0.0056 | 0.0077 | 0.0123 | 0.0174 | 0.0253 | 0.0333 | 44% |
| Ag–O | 2.580 | 1 | 0.0067 | 0.0118 | 0.0205 | 0.0297 | 0.0438 | 0.0581 | 21% |
| Ag–O | 2.582 | 1 | 0.0061 | 0.0089 | 0.0146 | 0.0208 | 0.0304 | 0.0402 | 29% |
| Ag–O | 2.615 | 1 | 0.0077 | 0.0141 | 0.0248 | 0.0362 | 0.0535 | 0.0709 | 12% |
| Ag–O | 2.622 | 1 | 0.0070 | 0.0124 | 0.0216 | 0.0314 | 0.0463 | 0.0614 | 25% |
| Ag–O | 2.655 | 1 | 0.0077 | 0.0173 | 0.0316 | 0.0464 | 0.0689 | 0.0914 | −1% |
| Ag–O | 2.669 | 1 | 0.0052 | 0.0095 | 0.0165 | 0.0238 | 0.0350 | 0.0463 | 16% |
| Ag–O | 2.685 | 1 | 0.0073 | 0.0143 | 0.0255 | 0.0373 | 0.0552 | 0.0732 | 13% |
| Ag–O | 2.715 | 1 | 0.0083 | 0.0190 | 0.0347 | 0.0510 | 0.0757 | 0.1006 | 3% |
| Ag–O | 2.782 | 1 | 0.0066 | 0.0111 | 0.0191 | 0.0277 | 0.0408 | 0.0540 | 18% |
| Ag–O | 2.790 | 1 | 0.0047 | 0.0078 | 0.0131 | 0.0187 | 0.0274 | 0.0362 | 23% |
| Ag–O | 2.805 | 1 | 0.0139 | 0.0461 | 0.0891 | 0.1327 | 0.1983 | 0.2640 | 0% |
| Ag–O | 2.822 | 1 | 0.0086 | 0.0183 | 0.0334 | 0.0491 | 0.0728 | 0.0967 | −5% |
| Ag–O | 2.829 | 1 | 0.0071 | 0.0132 | 0.0235 | 0.0342 | 0.0506 | 0.0671 | 13% |
| Ag–O | 2.861 | 1 | 0.0048 | 0.0085 | 0.0146 | 0.0211 | 0.0310 | 0.0409 | 20% |
| Ag–O | 2.873 | 1 | 0.0072 | 0.0119 | 0.0204 | 0.0296 | 0.0436 | 0.0578 | 20% |
| Ag–O | 2.887 | 1 | 0.0055 | 0.0112 | 0.0201 | 0.0293 | 0.0433 | 0.0574 | 19% |
| Ag–O | 2.895 | 1 | 0.0074 | 0.0125 | 0.0215 | 0.0312 | 0.0460 | 0.0610 | 7% |
| Ag–O | 2.924 | 1 | 0.0169 | 0.0580 | 0.1126 | 0.1679 | 0.2511 | 0.3344 | −13% |
| Zn–Ag | 2.702 | 1 | 0.0034 | 0.0062 | 0.0110 | 0.0161 | 0.0239 | 0.0317 | 54% |
| Ag–Ag | 2.768 | 1 | 0.0026 | 0.0042 | 0.0073 | 0.0106 | 0.0158 | 0.0209 | 74% |
| Ag–Ag | 2.779 | 1 | 0.0027 | 0.0043 | 0.0075 | 0.0110 | 0.0163 | 0.0216 | 69% |
| Ag–Ag | 2.935 | 1 | 0.0036 | 0.0068 | 0.0125 | 0.0184 | 0.0274 | 0.0364 | 53% |
| Ag–Ag | 2.984 | 1 | 0.0043 | 0.0097 | 0.0183 | 0.0271 | 0.0405 | 0.0538 | 59% |
| Ag–Ag | 3.266 | 1 | 0.0038 | 0.0083 | 0.0155 | 0.0230 | 0.0342 | 0.0455 | 35% |
| Ag–Ag | 3.600 | 1 | 0.0039 | 0.0082 | 0.0154 | 0.0228 | 0.0340 | 0.0452 | 43% |
| Ag–Ag | 3.680 | 1 | 0.0039 | 0.0082 | 0.0152 | 0.0226 | 0.0336 | 0.0447 | 25% |
| Ag–Ag | 3.680 | 1 | 0.0059 | 0.0177 | 0.0342 | 0.0510 | 0.0764 | 0.1017 | 38% |
| Ag–Ag | 3.682 | 1 | 0.0068 | 0.0204 | 0.0397 | 0.0592 | 0.0886 | 0.1180 | 18% |

Where a shell is narrow, a measurement sees its thermal σ² and the static variance of its lengths added together. By kind, and split at any gap of over 0.2 Å, these are:

| Pair | Contacts in the primitive cell | Mean length (Å) | Static variance (Å²) | Thermal σ² at 20 K (Å²) | At 300 K | Range of lengths (Å) | Range of σ² at 300 K |
| --- | --- | --- | --- | --- | --- | --- | --- |
| Zn–O | 56 | 2.047 | 0.0185 | 0.0036 | 0.0086 | 1.902 to 2.473 | 0.0031 to 0.0331 |
| As–O | 32 | 1.686 | 0.0001 | 0.0016 | 0.0017 | 1.661 to 1.719 | 0.0015 to 0.0019 |
| Ag–O | 47 | 2.547 | 0.0369 | 0.0059 | 0.0265 | 2.246 to 2.924 | 0.0063 to 0.1679 |
| Zn–Ag | 1 | 2.702 | 0.0000 | 0.0034 | 0.0161 | 2.702 to 2.702 | 0.0161 to 0.0161 |
| Ag–Ag from 2.77 Å | 4 | 2.866 | 0.0090 | 0.0033 | 0.0168 | 2.768 to 2.984 | 0.0106 to 0.0271 |
| Ag–Ag from 3.27 Å | 1 | 3.266 | 0.0000 | 0.0038 | 0.0230 | 3.266 to 3.266 | 0.0230 to 0.0230 |
| Ag–Ag from 3.60 Å | 4 | 3.661 | 0.0012 | 0.0051 | 0.0389 | 3.600 to 3.682 | 0.0226 to 0.0592 |

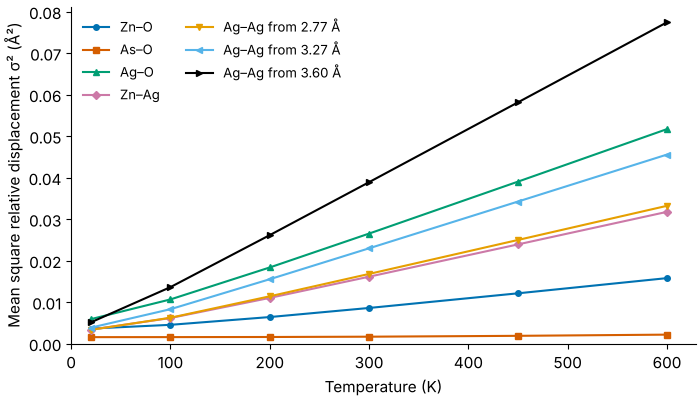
The mean σ² of each kind of near contact in F2-2. A stiff bond has a small value that rises slowly.

#### Pair distribution

Every pair within 13.5 Å adds a Gaussian of variance σ² at its distance. With ρᵢⱼ(r) the pairs of two elements per Å and per atom, each counted from both of its atoms, ρ the atoms per Å³ and w an element's weight, G(r) = Σ wᵢ·wⱼ·ρᵢⱼ(r)/(⟨w⟩²·r) − 4πr·ρ. Here ρ = 1/12.614. For X-rays w is taken as the atomic number, and for neutrons it is the natural element's scattering length in pymatgen's table. At 300 K, in 1/Å²:

| r (Å) | X-rays | neutrons |
| --- | --- | --- |
| 1.20 | −1.20 | −1.20 |
| 1.30 | −1.30 | −1.30 |
| 1.40 | −1.39 | −1.39 |
| 1.50 | −1.49 | −1.49 |
| 1.60 | −1.10 | −0.76 |
| 1.70 | 1.69 | 4.02 |
| 1.80 | −1.56 | −1.42 |
| 1.90 | −0.47 | 0.38 |
| 2.00 | −0.03 | 1.15 |
| 2.10 | −1.25 | −0.79 |
| 2.20 | −1.45 | −1.23 |
| 2.30 | −1.16 | −0.96 |
| 2.40 | −1.19 | −1.01 |
| 2.50 | −1.42 | −1.26 |
| 2.60 | −1.47 | −0.91 |
| 2.70 | −1.02 | 0.72 |
| 2.80 | −0.59 | 1.12 |
| 2.90 | −0.31 | 0.33 |
| 3.00 | 0.50 | 0.39 |
| 3.10 | 1.71 | 0.84 |
| 3.20 | 2.05 | 0.82 |
| 3.30 | 1.73 | 0.52 |
| 3.40 | 1.83 | 0.43 |
| 3.50 | 2.33 | 0.45 |
| 3.60 | 2.52 | 0.40 |
| 3.70 | 2.04 | 0.27 |
| 3.80 | 1.16 | 0.08 |
| 3.90 | 0.40 | −0.14 |
| 4.00 | −0.08 | −0.24 |
| 4.10 | −0.43 | −0.21 |
| 4.20 | −0.73 | −0.15 |
| 4.30 | −0.81 | 0.01 |
| 4.40 | −0.86 | 0.08 |
| 4.50 | −1.13 | −0.16 |
| 4.60 | −1.43 | −0.43 |
| 4.70 | −1.52 | −0.50 |
| 4.80 | −1.40 | −0.38 |
| 4.90 | −1.16 | −0.23 |
| 5.00 | −0.95 | −0.18 |
| 5.10 | −0.80 | −0.20 |
| 5.20 | −0.59 | −0.14 |
| 5.30 | −0.33 | −0.07 |
| 5.40 | 0.02 | −0.05 |
| 5.50 | 0.49 | 0.00 |
| 5.60 | 0.84 | 0.03 |
| 5.70 | 0.83 | −0.08 |
| 5.80 | 0.82 | −0.14 |
| 5.90 | 0.71 | −0.08 |
| 6.00 | 0.45 | 0.00 |
| 6.10 | 0.29 | 0.07 |
| 6.20 | 0.24 | 0.15 |
| 6.30 | 0.28 | 0.29 |
| 6.40 | 0.40 | 0.37 |
| 6.50 | 0.59 | 0.38 |
| 6.60 | 0.76 | 0.39 |
| 6.70 | 0.78 | 0.42 |
| 6.80 | 0.64 | 0.30 |
| 6.90 | 0.27 | 0.04 |
| 7.00 | −0.21 | −0.17 |
| 7.10 | −0.49 | −0.21 |
| 7.20 | −0.58 | −0.15 |
| 7.30 | −0.56 | −0.01 |
| 7.40 | −0.58 | 0.10 |
| 7.50 | −0.77 | 0.01 |
| 7.60 | −0.99 | −0.17 |
| 7.70 | −0.81 | −0.14 |
| 7.80 | −0.25 | 0.16 |
| 7.90 | 0.20 | 0.43 |
| 8.00 | 0.22 | 0.37 |

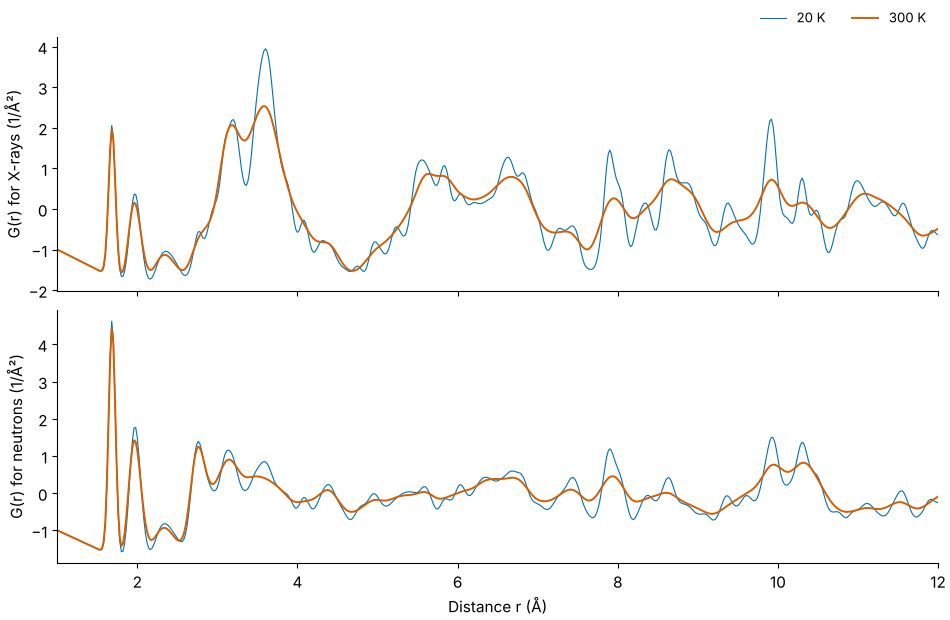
The reduced pair distribution function of F2-2 at 20 and 300 K, weighted for X-rays and for neutrons. The peaks' widths come from harmonic vibration alone, with no instrument's blur.

#### Kinetic energies and isotopes

An atom's kinetic energy K is half of its share of every mode's energy, and its mean force constant is its mass times its mean square angular frequency. K exceeds the classical 3kT/2 by an amount that, when hot, goes as the force constant over the mass, so among one element's sites the stiffest draws the heavy isotopes most. Modes too soft to count elsewhere are given their classical energy here. For a nominal isotope one unit heavier than the element's mean mass m, whether or not it has one, ln β = (K/kT − 3/2)/(m + 1), to first order in the mass. For the first site below at 300 K that is (56.696/25.852 − 1.5)/(16.00 + 1) = 40.77×10⁻³. Between two phases at equilibrium the difference of their 1000 ln β is the vibrational part of the fractionation, per thousand. In the heaviest elements the nucleus's size matters more.

| Element | Atoms | Nearest neighbour (Å) | K at 20 K (meV) | K at 300 K | K at 600 K | Force constant (N/m) | 1000 ln β at 300 K | At 600 K |
| --- | --- | --- | --- | --- | --- | --- | --- | --- |
| O | 1 | 1.678 | 41.235 | 56.696 | 87.882 | 278 | 40.77 | 11.75 |
| O | 1 | 1.719 | 42.925 | 55.904 | 87.049 | 251 | 38.97 | 10.80 |
| O | 1 | 1.687 | 42.495 | 56.312 | 87.440 | 263 | 39.90 | 11.25 |
| O | 1 | 1.693 | 43.444 | 56.564 | 87.536 | 265 | 40.47 | 11.35 |
| O | 1 | 1.696 | 43.532 | 56.803 | 87.680 | 269 | 41.02 | 11.52 |
| O | 1 | 1.670 | 39.461 | 55.100 | 86.849 | 249 | 37.14 | 10.57 |
| O | 1 | 1.695 | 42.491 | 56.333 | 87.440 | 263 | 39.95 | 11.25 |
| O | 1 | 1.661 | 40.204 | 55.686 | 87.240 | 260 | 38.47 | 11.02 |
| O | 1 | 1.684 | 42.846 | 56.334 | 87.424 | 263 | 39.95 | 11.23 |
| O | 1 | 1.676 | 43.531 | 57.037 | 87.897 | 276 | 41.55 | 11.77 |
| O | 1 | 1.675 | 43.107 | 57.179 | 88.023 | 280 | 41.87 | 11.91 |
| O | 1 | 1.681 | 43.202 | 56.889 | 87.785 | 273 | 41.21 | 11.64 |
| O | 1 | 1.692 | 43.815 | 56.982 | 87.808 | 273 | 41.42 | 11.66 |
| O | 1 | 1.678 | 44.269 | 57.598 | 88.225 | 285 | 42.83 | 12.14 |
| O | 1 | 1.694 | 42.635 | 56.085 | 87.232 | 257 | 39.38 | 11.01 |
| O | 1 | 1.698 | 43.287 | 56.554 | 87.517 | 265 | 40.45 | 11.33 |
| O | 1 | 1.682 | 46.026 | 58.647 | 88.828 | 301 | 45.21 | 12.82 |
| O | 1 | 1.676 | 44.490 | 57.693 | 88.302 | 287 | 43.04 | 12.23 |
| O | 1 | 1.679 | 42.684 | 57.104 | 88.044 | 282 | 41.70 | 11.93 |
| O | 1 | 1.673 | 43.257 | 56.862 | 87.835 | 275 | 41.15 | 11.69 |
| O | 1 | 1.690 | 46.187 | 58.652 | 88.820 | 301 | 45.22 | 12.82 |
| O | 1 | 1.704 | 46.171 | 58.468 | 88.654 | 296 | 44.81 | 12.63 |
| O | 1 | 1.665 | 43.244 | 57.074 | 87.994 | 280 | 41.63 | 11.88 |
| O | 1 | 1.675 | 44.721 | 58.021 | 88.526 | 294 | 43.79 | 12.48 |
| O | 1 | 1.697 | 43.812 | 56.700 | 87.592 | 267 | 40.78 | 11.42 |
| O | 1 | 1.692 | 44.052 | 56.947 | 87.779 | 272 | 41.34 | 11.63 |
| O | 1 | 1.682 | 43.725 | 57.188 | 87.997 | 279 | 41.89 | 11.88 |
| O | 1 | 1.679 | 41.891 | 55.924 | 87.236 | 258 | 39.02 | 11.01 |
| O | 1 | 1.699 | 43.619 | 56.535 | 87.503 | 264 | 40.41 | 11.32 |
| O | 1 | 1.702 | 41.467 | 55.382 | 86.831 | 246 | 37.78 | 10.55 |
| O | 1 | 1.691 | 43.996 | 56.926 | 87.785 | 273 | 41.30 | 11.64 |
| O | 1 | 1.682 | 43.273 | 56.602 | 87.632 | 269 | 40.56 | 11.46 |
| O | 1 | 1.958 | 39.072 | 52.532 | 84.941 | 192 | 31.30 | 8.40 |
| O | 1 | 1.902 | 44.304 | 55.605 | 86.670 | 238 | 38.29 | 10.37 |
| O | 1 | 1.911 | 40.248 | 53.477 | 85.515 | 208 | 33.45 | 9.06 |
| O | 1 | 1.916 | 42.651 | 54.555 | 86.079 | 223 | 35.90 | 9.70 |
| Zn | 1 | 1.934 | 15.773 | 41.663 | 79.050 | 157 | 1.68 | 0.44 |
| Zn | 1 | 1.937 | 16.258 | 41.901 | 79.178 | 171 | 1.82 | 0.47 |
| Zn | 1 | 1.916 | 17.209 | 42.217 | 79.346 | 188 | 2.00 | 0.52 |
| Zn | 1 | 1.947 | 15.461 | 41.685 | 79.064 | 158 | 1.69 | 0.44 |
| Zn | 1 | 1.962 | 16.006 | 41.738 | 79.087 | 161 | 1.72 | 0.45 |
| Zn | 1 | 1.902 | 17.735 | 42.301 | 79.388 | 193 | 2.05 | 0.53 |
| Zn | 1 | 1.921 | 17.562 | 42.293 | 79.383 | 192 | 2.05 | 0.53 |
| Zn | 1 | 1.911 | 17.250 | 42.100 | 79.281 | 181 | 1.94 | 0.50 |
| Zn | 1 | 1.915 | 16.646 | 41.977 | 79.219 | 175 | 1.86 | 0.48 |
| Zn | 1 | 1.945 | 17.017 | 42.039 | 79.243 | 177 | 1.90 | 0.49 |
| Zn | 1 | 1.922 | 16.859 | 41.999 | 79.225 | 175 | 1.88 | 0.49 |
| Zn | 1 | 1.965 | 16.252 | 41.643 | 79.031 | 154 | 1.67 | 0.43 |
| As | 1 | 1.676 | 31.676 | 50.654 | 84.260 | 838 | 6.05 | 1.71 |
| As | 1 | 1.676 | 31.378 | 50.422 | 84.109 | 818 | 5.93 | 1.67 |
| As | 1 | 1.670 | 31.019 | 50.339 | 84.076 | 814 | 5.89 | 1.66 |
| As | 1 | 1.673 | 30.897 | 50.182 | 83.964 | 799 | 5.81 | 1.63 |
| As | 1 | 1.678 | 31.163 | 50.341 | 84.066 | 812 | 5.89 | 1.66 |
| As | 1 | 1.661 | 31.250 | 50.431 | 84.124 | 820 | 5.94 | 1.67 |
| As | 1 | 1.665 | 30.919 | 50.224 | 83.985 | 801 | 5.83 | 1.64 |
| As | 1 | 1.675 | 31.689 | 50.583 | 84.212 | 831 | 6.01 | 1.70 |
| Ag | 1 | 2.433 | 7.446 | 39.346 | 77.842 | 49 | 0.20 | 0.05 |
| Ag | 1 | 2.246 | 8.141 | 39.534 | 77.939 | 66 | 0.27 | 0.07 |
| Ag | 1 | 2.263 | 9.027 | 39.690 | 78.018 | 79 | 0.32 | 0.08 |
| Ag | 1 | 2.398 | 8.463 | 39.518 | 77.929 | 64 | 0.26 | 0.07 |
| Ag | 1 | 2.338 | 7.553 | 39.434 | 77.888 | 57 | 0.23 | 0.06 |
| Ag | 1 | 2.310 | 6.778 | 39.344 | 77.843 | 49 | 0.20 | 0.05 |
| Ag | 1 | 2.408 | 7.006 | 39.309 | 77.824 | 46 | 0.19 | 0.05 |
| Ag | 1 | 2.318 | 8.798 | 39.710 | 78.029 | 81 | 0.33 | 0.08 |

### Limits

As a test, six supercells were drawn from the harmonic phonons' own distribution of displacements, with zero-point motion. This is the rms force that the harmonic constants miss in them, as a share of the whole, at the first of 100, 300 and 600 K where it passes 40%. The test's supercell is smaller than the phonons', and has harmonic constants of its own. A large share need not shift an element's mean frequency much.

| T (K) | All atoms of F2-2 | O | Zn | As | Ag |
| --- | --- | --- | --- | --- | --- |
| 300 | 29% | 29% | 39% | 21% | 59% |
| 600 | 84% | 83% | 60% | 29% | 98% |

The motion is harmonic, so the peaks are symmetric. These values have no error bar of their own. In F2-2 84% of the rms force at 600 K isn't harmonic, so its values at that temperature and above are rough. For Ag in F2-2 59% of the rms force isn't harmonic at 300 K, so that element's motion is rough from there. No separate long-range electric term is added to the phonons, so the splitting of longitudinal from transverse optical modes is missing at Γ and rough near it. The Zn–O shell has no clear end, as the next distance after 2.473 Å is 2.592 Å. The Ag–O shell has no clear end, as the next distance after 2.924 Å is 3.082 Å.

## Optical properties of Zn3Ag2As2O9 in polymorph F2-2

It is one ordered structure, in space group P1.

#### Set-up

The cell has 64 atoms, and these vectors in Å, which fix the axes x, y and z and all fractional coordinates: a₁ = (7.8261, 0.0165, -0.0136); a₂ = (-0.2386, 9.8849, 0.0091); a₃ = (-0.1722, -0.2143, 10.3642). The ground state is that of r²SCAN+rVV10 in VASP, at 600 eV on a 2×2×2 mesh, with 632 valence electrons.

```
       N       E                     dE             d eps       ncg     rms          rms(c)
DAV:   1    -0.655529390433E+03   -0.65553E+03   -0.15129E+01  9920   0.304E+01    0.384E+00
DAV:   2    -0.655368701062E+03    0.16069E+00   -0.20037E+00  9096   0.243E+01    0.176E+00
DAV:   3    -0.655377874556E+03   -0.91735E-02   -0.31044E-01 11000   0.649E+00    0.862E-01
DAV:   4    -0.655375014469E+03    0.28601E-02   -0.42945E-02  9496   0.416E+00    0.317E-01
DAV:   5    -0.655374784173E+03    0.23030E-03   -0.13941E-02 10032   0.136E+00    0.773E-02
DAV:   6    -0.655375414288E+03   -0.63012E-03   -0.59311E-03  7672   0.836E-01    0.570E-02
DAV:   7    -0.655375371286E+03    0.43003E-04   -0.12270E-03  7600   0.676E-01    0.208E-02
DAV:   8    -0.655375350941E+03    0.20345E-04   -0.31717E-04  7864   0.114E-01    0.159E-02
DAV:   9    -0.655375325162E+03    0.25779E-04   -0.37661E-05  4856   0.116E-01    0.713E-03
DAV:  10    -0.655375305703E+03    0.19458E-04   -0.78343E-06  4280   0.552E-02    0.270E-03
DAV:  11    -0.655375299392E+03    0.63115E-05   -0.67044E-06  4104   0.313E-02
   1 F= -.65537530E+03 E0= -.65537530E+03  d E =-.780592E-50
```

Its density was then held while many empty bands were found on other meshes. ε₂ is the sum of the squared dipoles of all the vertical transitions at each energy, broadened by Gaussians of 0.1 eV, since tetrahedra need too much memory in so large a cell. This treats electrons and holes as independent, so it has no excitons, no local fields and no transitions that need a phonon. These are the optical run's main settings.

```
ENCUT = 600
NBANDS = 544
ISMEAR = 0
SIGMA = 0.1
METAGGA = R2SCAN
LUSE_VDW = True
BPARAM = 11.95
CPARAM = 0.0093
ICHARG = 11
LOPTICS = True
OMEGAMAX = 120
NEDOS = 12001
CSHIFT = 1e-06
```

#### Convergence

Both meshes are moved off Γ by half a step, along each axis that has more than one point. A point that lies right on a light band's edge gives that edge too much weight, and here the edge is at Γ.

On the 2×1×1 mesh VASP's real part begins with the static tensor:

```
  frequency dependent      REAL DIELECTRIC FUNCTION (independent particle, no local field effects) density-density
     E(ev)        X           Y           Z
    0.000000    3.796628    4.349207    4.355253
```

On the 3×2×2 mesh VASP's real part begins with the static tensor:

```
  frequency dependent      REAL DIELECTRIC FUNCTION (independent particle, no local field effects) density-density
     E(ev)        X           Y           Z
    0.000000    3.903383    3.983823    3.951954
```

| Mesh | Distinct points | Bands | Complete to (eV) | Least direct gap (eV) | ε₁(0) along x | Along y | Along z | Mean |
| --- | --- | --- | --- | --- | --- | --- | --- | --- |
| 2×1×1 | 1 | 544 | 24.27 | 1.512 | 3.796 | 4.349 | 4.355 | 4.167 |
| 3×2×2 | 6 | 544 | 24.16 | 1.731 | 3.903 | 3.983 | 3.951 | 3.946 |

A run is complete up to its top band's lowest level, measured from the valence top. VASP rounds the number of bands up to suit its processors, so two meshes can have unlike numbers. The finer mesh is the one used from here on. As a check, the static limit was also summed directly from the dipoles at the mesh's points, as ε = 1 + (8π e²/V) Σ w r²/ΔE, where r² is the squared dipole as a mean over x, y and z, with e² = 14.400 eV Å, V = 801.81 Å³ and w each point's weight with its spins. That gives 3.946, against 3.946 from VASP. Up to 22 eV, where both runs are complete, this sum is 4.070 on the coarser mesh and 3.849 on the finer. The table shows how this sum and the oscillator strengths build up with the transitions' energy.

| Up to (eV) | ε₁(0) so far | Electrons' worth of strength |
| --- | --- | --- |
| 2 | 1.030 | 0.06 |
| 3 | 1.164 | 0.59 |
| 4 | 1.365 | 2.07 |
| 5 | 1.603 | 4.90 |
| 6 | 1.855 | 9.35 |
| 7 | 2.088 | 15.07 |
| 8 | 2.319 | 22.66 |
| 9 | 2.553 | 32.48 |
| 10 | 2.770 | 43.88 |
| 12 | 3.146 | 70.25 |
| 14 | 3.421 | 96.97 |
| 16 | 3.594 | 119.43 |
| 18 | 3.711 | 138.98 |
| 20 | 3.792 | 155.84 |
| 22 | 3.849 | 170.56 |
| 24 | 3.891 | 183.41 |
| 26 | 3.919 | 193.54 |
| 28 | 3.932 | 198.76 |
| 30 | 3.937 | 201.49 |
| all | 3.946 | 212.73 |

A complete set of bands would give about the cell's 632 electrons, so 419 are missing, all in transitions above 24.16 eV. One electron's strength at the energy ΔE adds (4π e² ħ²/mV)/ΔE² = 1.72 eV²/ΔE² to the static permittivity. So the permittivity here is too low, by at most 419 × 1.72/24.16² = 1.24, and by less as far as those transitions lie higher.

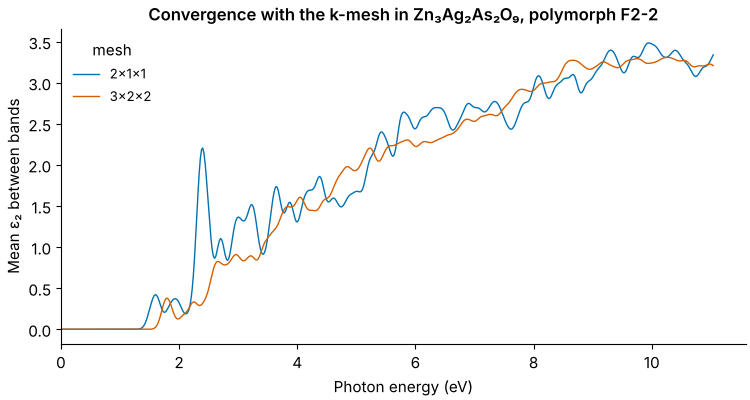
The mean ε₂ of transitions between bands on each k-mesh, as calculated, with no shift and no further smoothing.

#### The gap

The band edges were sought on the finer mesh and in a further run at the held density, at Γ and at the band edges' own points. These are VASP's levels in eV round the gap, where the edges and the least direct gap lie.

```
 k-point     2 :       0.0000    0.0000    0.0000
  band No.  band energies     occupation
    315       3.1718      2.00000
    316       3.2768      2.00000
    317       4.3244      0.00000
    318       6.4896      0.00000
```

So r²SCAN+rVV10 has the valence top at Γ and the conduction bottom at Γ, and its gap is 4.3244 − 3.2768 = 1.048 eV. The least direct gap is 1.048 eV, at Γ.

A semilocal functional tends to make gaps too narrow, so the levels were calculated again in the hybrid HSE06. A gap needs fewer k-points than a spectrum does. It was run at 500 eV on a 2×2×1 mesh, with the band edges' own points added at no weight where the mesh lacks them. r²SCAN was run first with the same settings and no rVV10, to give the starting orbitals and a gap to compare with.

```
 k-point     1 :       0.0000    0.0000    0.0000
  band No.  band energies     occupation
    315       3.1855      2.00000
    316       3.2914      2.00000
    317       4.3849      0.00000
    318       6.5393      0.00000
```

Its gap is 4.3849 − 3.2914 = 1.094 eV, and its least direct gap among these few points 1.093 eV. The hybrid then took these settings and cycles.

```
ENCUT = 500
NBANDS = 328
GGA = PE
LHFCALC = True
HFSCREEN = 0.20787
PRECFOCK = Fast
```

```
       N       E                     dE             d eps       ncg     rms          rms(c)
DAV:   1    -0.380649777671E+03   -0.38065E+03   -0.11703E+01  4488   0.572E+01    0.592E+00
DAV:   2    -0.381031816293E+03   -0.38204E+00   -0.36160E+00  4464   0.799E+00    0.448E+00
DAV:   3    -0.381033366651E+03   -0.15504E-02   -0.20950E-01  4760   0.351E+00    0.328E+00
DAV:   4    -0.381022546876E+03    0.10820E-01   -0.48015E-02  3904   0.217E+00    0.240E+00
DAV:   5    -0.381017098365E+03    0.54485E-02   -0.11577E-02  2712   0.924E-01    0.169E+00
DAV:   6    -0.381014178029E+03    0.29203E-02   -0.66545E-03  2216   0.398E-01    0.123E+00
DAV:   7    -0.381012311721E+03    0.18663E-02   -0.16769E-03  1568   0.228E-01    0.910E-01
DAV:   8    -0.381011272648E+03    0.10391E-02   -0.12856E-03  1552   0.201E-01    0.652E-01
DAV:   9    -0.381010730648E+03    0.54200E-03   -0.88975E-04  1480   0.208E-01
   1 F= -.38101073E+03 E0= -.38101073E+03  d E =-.197901E-63
```

These are its levels at every point that was run.

```
 k-point     1 :       0.0000    0.0000    0.0000
  band No.  band energies     occupation
    315       2.3255      2.00000
    316       2.4549      2.00000
    317       4.7721      0.00000
    318       6.9634      0.00000
 k-point     2 :       0.5000    0.0000    0.0000
  band No.  band energies     occupation
    315       2.3172      2.00000
    316       2.4355      2.00000
    317       6.0449      0.00000
    318       6.2129      0.00000
 k-point     3 :       0.0000    0.5000    0.0000
  band No.  band energies     occupation
    315       2.3231      2.00000
    316       2.4373      2.00000
    317       5.6067      0.00000
    318       5.8579      0.00000
 k-point     4 :       0.5000    0.5000    0.0000
  band No.  band energies     occupation
    315       2.3050      2.00000
    316       2.4383      2.00000
    317       6.4344      0.00000
    318       6.7138      0.00000
```

The valence top lies at Γ and the conduction bottom at Γ, so the gap is 4.7721 − 2.4549 = 2.317 eV. Among these points the least direct gap is 2.317 eV, at Γ. At the same settings the hybrid thus changes the gap by +1.224 eV. Those settings, with no rVV10, a lower cutoff and fewer points, take the gap from r²SCAN+rVV10's 1.048 to 1.093 eV, which no error bar here covers. Against the gap of the spectrum's own bands, HSE06's lies 2.3172 − 1.0476 = 1.2696 eV higher. Moving all their empty levels up by that puts their least direct gap at 1.048 + 1.270 = 2.32 eV.

For an error bar both were run again on a 1×1×1 mesh. First r²SCAN, then HSE06:

```
 k-point     1 :       0.0000    0.0000    0.0000
  band No.  band energies     occupation
    315       3.1819      2.00000
    316       3.2925      2.00000
    317       4.3873      0.00000
    318       6.5428      0.00000
```

```
 k-point     1 :       0.0000    0.0000    0.0000
  band No.  band energies     occupation
    315       2.3184      2.00000
    316       2.4446      2.00000
    317       4.8021      0.00000
    318       6.9787      0.00000
```

Here the gaps are 4.3873 − 3.2925 = 1.095 eV and 4.8021 − 2.4446 = 2.358 eV, so the hybrid's change is +1.263 eV. HSE06's gaps on the two meshes differ by |2.3172 − 2.3575| = 0.0403 eV.

Heavy atoms' orbitals make up part of the band edges, so r²SCAN was also run with spinors and spin–orbit coupling, self-consistently on a 2×2×1 mesh with the band edges' own points added. Without the coupling it gave edges that are already printed above. These are the edges with it, where each level holds one electron.

```
 k-point     1 :       0.0000    0.0000    0.0000
  band No.  band energies     occupation
    629       3.2176      1.00000
    630       3.2176      1.00000
    631       3.3179      1.00000
    632       3.3179      1.00000
    633       4.3857      0.00000
    634       4.3857      0.00000
    635       6.5384      0.00000
    636       6.5384      0.00000
```

The gap goes from 4.3849 − 3.2914 = 1.094 eV to 4.3857 − 3.3179 = 1.068 eV, a change of -0.026 eV. Added to HSE06's gap, that gives 2.29 eV. The spectrum below leaves the coupling out.

#### Which transitions are allowed

A transition's oscillator strength along an axis is f = ΔE |r|² / (ħ²/2m), with r the dipole between its two states, read from VASP's file WAVEDER. It is added up over degenerate levels, for one spin. ħ²/2m is 3.810 eV Å². Here and below, physical constants are CODATA's. V1 is the highest filled band and C1 the lowest empty one. Here a transition counts as allowed if f reaches 0.05 along some axis, as forbidden if it stays under 0.001, and as weak in between. These are the lowest at the points of the further run, among those from at most the 11 highest filled bands to at most the 7 lowest empty ones, with r²SCAN+rVV10's own energies.

At (-0.167, 0.25, 0.25):

| ΔE (eV) | From | To | r² along x, y, z (Å²) | f along x | f along y | f along z | Kind |
| --- | --- | --- | --- | --- | --- | --- | --- |
| 1.731 | V1 (Ag d 58% and O p 36%) | C1 (O p 28%, O s 25%, Zn s 16% and Ag s 12%) | 0.0835, 0.0828, 0.0868 | 0.0379 | 0.0376 | 0.0394 | weak |
| 1.840 | V2 (Ag d 58% and O p 36%) | C1 (O p 28%, O s 25%, Zn s 16% and Ag s 12%) | 0.0111, 0.0260, 0.0065 | 0.0053 | 0.0126 | 0.0031 | weak |
| 1.893 | V3 (Ag d 61% and O p 34%) | C1 (O p 28%, O s 25%, Zn s 16% and Ag s 12%) | 0.0205, 0.0098, 0.0036 | 0.0102 | 0.0049 | 0.0018 | weak |
| 2.055 | V4 (Ag d 48% and O p 42%) | C1 (O p 28%, O s 25%, Zn s 16% and Ag s 12%) | 0.0224, 0.0009, 0.0309 | 0.0121 | 0.0005 | 0.0167 | weak |
| 2.135 | V5 (Ag d 62% and O p 32%) | C1 (O p 28%, O s 25%, Zn s 16% and Ag s 12%) | 0.0028, 0.0208, 0.0065 | 0.0015 | 0.0117 | 0.0037 | weak |
| 2.211 | V6 (Ag d 53% and O p 39%) | C1 (O p 28%, O s 25%, Zn s 16% and Ag s 12%) | 0.0483, 0.0009, 0.0426 | 0.0280 | 0.0005 | 0.0247 | weak |
| 2.252 | V7 (Ag d 61% and O p 34%) | C1 (O p 28%, O s 25%, Zn s 16% and Ag s 12%) | 0.0060, 0.0050, 0.0275 | 0.0035 | 0.0030 | 0.0162 | weak |
| 2.299 | V8 (Ag d 56% and O p 37%) | C1 (O p 28%, O s 25%, Zn s 16% and Ag s 12%) | 0.0051, 0.0041, 0.0310 | 0.0031 | 0.0025 | 0.0187 | weak |
| 2.394 | V9 (O p 48%, Ag d 36% and Zn d 12%) | C1 (O p 28%, O s 25%, Zn s 16% and Ag s 12%) | 0.0180, 0.0463, 0.0081 | 0.0113 | 0.0291 | 0.0051 | weak |
| 2.435 | V10 (Ag d 61% and O p 33%) | C1 (O p 28%, O s 25%, Zn s 16% and Ag s 12%) | 0.0632, 0.0229, 0.0195 | 0.0404 | 0.0146 | 0.0125 | weak |
| 2.493 | V11 (Ag d 56% and O p 37%) | C1 (O p 28%, O s 25%, Zn s 16% and Ag s 12%) | 0.0195, 0.0497, 0.0180 | 0.0128 | 0.0325 | 0.0118 | weak |
| 2.898 | V1 (Ag d 58% and O p 36%) | C2 (O p 41%, O s 17% and Ag s 16%) | 0.0203, 0.0139, 0.0053 | 0.0154 | 0.0106 | 0.0040 | weak |

At Γ:

| ΔE (eV) | From | To | r² along x, y, z (Å²) | f along x | f along y | f along z | Kind |
| --- | --- | --- | --- | --- | --- | --- | --- |
| 1.048 | V1 (Ag d 57% and O p 38%) | C1 (O s 34%, Zn s 23%, Ag s 13% and As s 11%) | 0.3095, 0.0031, 0.0213 | 0.0851 | 0.0008 | 0.0059 | allowed |
| 1.153 | V2 (Ag d 57% and O p 36%) | C1 (O s 34%, Zn s 23%, Ag s 13% and As s 11%) | 0.0423, 0.0238, 0.0218 | 0.0128 | 0.0072 | 0.0066 | weak |
| 1.188 | V3 (Ag d 61% and O p 34%) | C1 (O s 34%, Zn s 23%, Ag s 13% and As s 11%) | 0.0116, 0.0025, 0.0219 | 0.0036 | 0.0008 | 0.0068 | weak |
| 1.370 | V4 (Ag d 47% and O p 44%) | C1 (O s 34%, Zn s 23%, Ag s 13% and As s 11%) | 0.2415, 0.0469, 0.0002 | 0.0869 | 0.0169 | 0.0001 | allowed |
| 1.464 | V5 (Ag d 65% and O p 30%) | C1 (O s 34%, Zn s 23%, Ag s 13% and As s 11%) | 0.0008, 0.0148, 0.0044 | 0.0003 | 0.0057 | 0.0017 | weak |
| 1.532 | V6 (Ag d 54% and O p 39%) | C1 (O s 34%, Zn s 23%, Ag s 13% and As s 11%) | 0.1940, 0.0185, 0.0042 | 0.0780 | 0.0074 | 0.0017 | allowed |
| 1.590 | V7 (Ag d 59% and O p 34%) | C1 (O s 34%, Zn s 23%, Ag s 13% and As s 11%) | 0.0141, 0.0172, 0.0687 | 0.0059 | 0.0072 | 0.0287 | weak |
| 1.620 | V8 (Ag d 57% and O p 36%) | C1 (O s 34%, Zn s 23%, Ag s 13% and As s 11%) | 0.0032, 0.0230, 0.0208 | 0.0014 | 0.0098 | 0.0088 | weak |
| 1.704 | V9 (O p 47%, Ag d 37% and Zn d 12%) | C1 (O s 34%, Zn s 23%, Ag s 13% and As s 11%) | 0.0025, 0.0348, 0.0255 | 0.0011 | 0.0156 | 0.0114 | weak |
| 1.762 | V10 (Ag d 53% and O p 38%) | C1 (O s 34%, Zn s 23%, Ag s 13% and As s 11%) | 0.0815, 0.0372, 0.0000 | 0.0377 | 0.0172 | 0.0000 | weak |
| 1.782 | V11 (Ag d 55% and O p 38%) | C1 (O s 34%, Zn s 23%, Ag s 13% and As s 11%) | 0.1721, 0.0054, 0.0159 | 0.0805 | 0.0026 | 0.0074 | allowed |
| 3.213 | V1 (Ag d 57% and O p 38%) | C2 (O p 42%, Ag s 20% and O s 14%) | 0.0000, 0.0110, 0.0012 | 0.0000 | 0.0093 | 0.0010 | weak |

The lowest transition, at Γ, goes from Ag d 57% and O p 38% to O s 34%, Zn s 23%, Ag s 13% and As s 11%. It is allowed, with f = 0.085 along x.

#### The spectrum

These are rows of VASP's imaginary part, every 0.1 eV and then every 0.5, on the 3×2×2 mesh, from just under the gap, before any shift.

```
  frequency dependent IMAGINARY DIELECTRIC FUNCTION (independent particle, no local field effects) density-density
     E(ev)      X         Y         Z
    0.800000    0.000000    0.000000    0.000000
    0.900000    0.000000    0.000000    0.000000
    1.000000    0.000000    0.000000    0.000000
    1.100000    0.000000    0.000000    0.000000
    1.200000    0.000000    0.000000    0.000000
    1.300000    0.000000    0.000000    0.000000
    1.400000    0.000002    0.000002    0.000002
    1.500000    0.000653    0.000640    0.000695
    1.600000    0.028705    0.028093    0.031719
    1.700000    0.208160    0.202479    0.246993
    1.800000    0.354533    0.309237    0.418585
    1.900000    0.250891    0.169499    0.210644
    2.000000    0.190183    0.089787    0.109932
    2.100000    0.292209    0.158155    0.145473
    2.200000    0.434143    0.218622    0.262462
    2.300000    0.416005    0.241355    0.280582
    2.400000    0.416789    0.339549    0.192749
    2.500000    0.538817    0.494422    0.403666
    2.600000    0.660384    0.906897    0.775582
    2.700000    0.643590    1.042991    0.740156
    2.800000    0.663271    0.926462    0.709301
    2.900000    0.782730    0.841575    0.969433
    3.000000    0.766238    0.838052    1.149871
    3.100000    0.701293    0.789536    1.009718
    3.200000    1.029778    0.720571    0.917027
    3.300000    1.062405    0.651616    0.838556
    3.400000    1.083581    0.823890    0.998463
    3.500000    1.244762    1.038943    1.052761
    3.600000    1.349180    1.086445    1.140417
    3.700000    1.374762    1.269228    1.313854
    3.800000    1.474546    1.607701    1.335056
    3.900000    1.590553    1.632811    1.260542
    4.000000    1.534255    1.636693    1.537186
    4.100000    1.364424    1.644464    1.660100
    4.200000    1.290483    1.563431    1.524111
    4.300000    1.295518    1.560345    1.459604
    4.400000    1.468461    1.534685    1.528526
    4.500000    1.672211    1.577598    1.539434
    4.600000    1.731569    1.746166    1.659996
    4.700000    1.783575    1.904177    1.884231
    4.800000    1.841031    1.986279    2.023595
    4.900000    1.906856    1.968326    2.014878
    5.000000    1.952489    1.835917    2.053190
    5.100000    2.100065    1.956774    2.050027
    5.200000    2.187916    2.316011    2.046393
    5.300000    2.176788    2.203594    2.027533
    5.400000    2.093330    2.147493    1.945840
    5.500000    2.061314    2.437706    2.055534
    5.600000    2.094073    2.495195    2.099929
    5.700000    2.163993    2.497081    2.111727
    5.800000    2.201783    2.487361    2.177750
    5.900000    2.162957    2.497983    2.236122
    6.000000    2.141752    2.365198    2.160081
    6.100000    2.254965    2.366675    2.183107
    6.200000    2.303482    2.349675    2.208450
    6.300000    2.162486    2.414223    2.249342
    6.400000    2.135348    2.485587    2.295015
    6.500000    2.207267    2.496744    2.369674
    6.600000    2.221549    2.457220    2.430762
    6.700000    2.274914    2.517791    2.490215
    6.800000    2.428816    2.616866    2.537281
    6.900000    2.444280    2.583129    2.614237
    7.000000    2.425099    2.558220    2.630048
    7.100000    2.400099    2.699890    2.651345
    7.200000    2.373804    2.765504    2.664322
    7.300000    2.411781    2.770395    2.669550
    7.400000    2.428132    2.763627    2.629496
    7.500000    2.495241    2.787507    2.782888
    7.600000    2.493194    2.882624    2.931663
    7.700000    2.598604    3.071329    2.986444
    7.800000    2.605774    3.167344    3.011504
    7.900000    2.608492    3.074583    3.006581
    8.000000    2.666912    3.109274    2.961121
    8.100000    2.761074    3.132211    3.046187
    8.200000    2.811862    3.061502    3.096640
    8.300000    2.844973    3.092241    3.084979
    8.400000    2.901613    3.141162    3.094889
    8.500000    3.041178    3.233347    3.247097
    8.600000    3.117073    3.249033    3.429891
    8.700000    3.153288    3.163596    3.492536
    8.800000    3.162602    3.165111    3.377288
    8.900000    3.154285    3.126962    3.249165
    9.000000    3.149013    3.163131    3.230328
    9.100000    3.133823    3.278186    3.241789
    9.200000    3.163102    3.323159    3.275590
    9.300000    3.156535    3.245691    3.251506
    9.400000    3.120639    3.109504    3.305751
    9.500000    3.130940    3.063982    3.449165
    9.600000    3.211199    3.114920    3.508083
    9.700000    3.266382    3.130009    3.479746
    9.800000    3.299052    3.102704    3.454773
    9.900000    3.239526    3.121884    3.358092
   10.000000    3.249751    3.220305    3.250337
   10.100000    3.261234    3.309361    3.232762
   10.200000    3.254335    3.419042    3.200609
   10.300000    3.247340    3.461743    3.197524
   10.400000    3.223160    3.418593    3.215609
   10.500000    3.245305    3.373179    3.205766
   10.600000    3.210243    3.403086    3.148663
   10.700000    3.154594    3.344168    3.078792
   10.800000    3.293646    3.259186    3.084652
   10.900000    3.269790    3.226137    3.132838
   11.000000    3.208771    3.272076    3.189801
   11.500000    3.205346    3.440626    3.202935
   12.000000    3.116852    3.424356    3.175866
   12.500000    2.798354    3.051910    2.975975
   13.000000    2.609459    2.713488    2.804529
   13.500000    2.436451    2.580164    2.619887
   14.000000    2.429273    2.293920    2.425110
   14.500000    2.247621    2.001243    2.183016
   15.000000    2.132420    1.864940    2.044725
   15.500000    1.949730    1.785091    1.899760
   16.000000    1.888972    1.712683    1.726431
   16.500000    1.771757    1.625230    1.581992
   17.000000    1.594898    1.531722    1.464639
   17.500000    1.561858    1.412993    1.435649
   18.000000    1.439095    1.340738    1.371731
   18.500000    1.348453    1.202030    1.245080
   19.000000    1.267682    1.175028    1.197332
   19.500000    1.116587    1.091768    1.164782
   20.000000    1.074522    1.046680    1.067653
   20.500000    0.980020    0.966778    1.029508
   21.000000    0.953156    0.973474    0.948989
   21.500000    0.855556    0.904326    0.908158
   22.000000    0.825100    0.827992    0.840446
   22.500000    0.776732    0.794296    0.812157
   23.000000    0.723035    0.753962    0.765560
   23.500000    0.686962    0.736409    0.723271
```

Every transition under 30 eV was moved up by the 1.270 eV that brings the gap to HSE06's, with its dipole kept, and ε₁ was found again. That takes the mean static permittivity from 3.95 to 3.51, with principal values from 3.47 to 3.55.

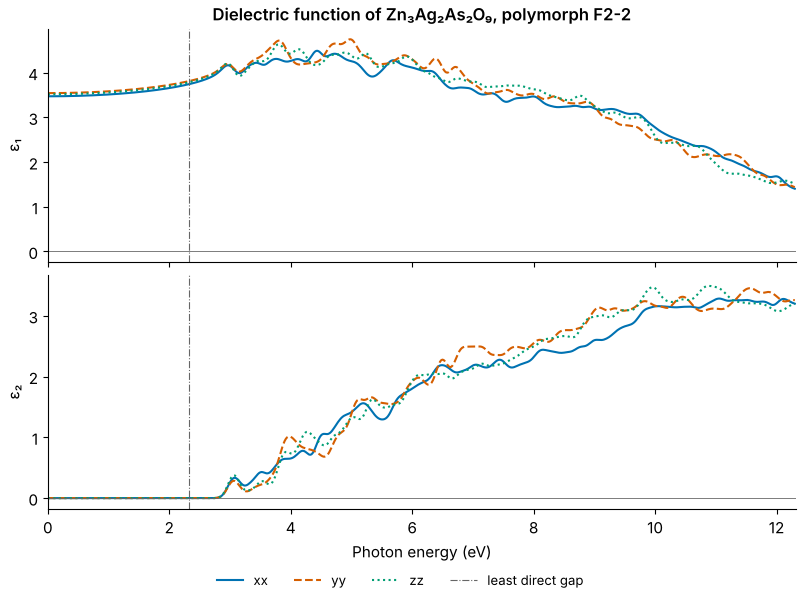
The real (top) and imaginary (bottom) diagonal parts of the dielectric tensor from independent transitions in r²SCAN+rVV10, moved up by 1.27 eV to HSE06's gap, smoothed by 0.05 eV.

The table gives the tensor that results, in the axes above, each value as a mean over 0.02 eV. The complex index is n + ik = √ε, the absorption coefficient is α = 4πk/λ, and the reflectance face on is |(√ε − 1)/(√ε + 1)|². In the table n, k and α are those of the mean of the tensor's diagonal, and R is the mean over its three principal polarisations.

| Energy (eV) | ε₁ xx | ε₁ yy | ε₁ zz | ε₁ xy | ε₁ xz | ε₁ yz | ε₂ xx | ε₂ yy | ε₂ zz | ε₂ xy | ε₂ xz | ε₂ yz | n | k | α (1/µm) | R (%) |
| --- | --- | --- | --- | --- | --- | --- | --- | --- | --- | --- | --- | --- | --- | --- | --- | --- |
| 0.0 | 3.47 | 3.54 | 3.52 | 0.00 | 0.01 | 0.01 | 0.00 | 0.00 | 0.00 | 0.00 | 0.00 | 0.00 | 1.874 | 0.000 | 0.00 | 9.2 |
| 0.5 | 3.48 | 3.55 | 3.53 | 0.00 | 0.01 | 0.01 | 0.00 | 0.00 | 0.00 | 0.00 | 0.00 | 0.00 | 1.876 | 0.000 | 0.00 | 9.3 |
| 1.0 | 3.51 | 3.58 | 3.56 | 0.00 | 0.01 | 0.01 | 0.00 | 0.00 | 0.00 | 0.00 | 0.00 | 0.00 | 1.884 | 0.000 | 0.00 | 9.4 |
| 1.4 | 3.55 | 3.63 | 3.60 | 0.00 | 0.01 | 0.01 | 0.00 | 0.00 | 0.00 | 0.00 | 0.00 | 0.00 | 1.895 | 0.000 | 0.00 | 9.6 |
| 1.5 | 3.57 | 3.64 | 3.61 | 0.00 | 0.01 | 0.01 | 0.00 | 0.00 | 0.00 | 0.00 | 0.00 | 0.00 | 1.899 | 0.000 | 0.00 | 9.6 |
| 1.6 | 3.58 | 3.65 | 3.63 | 0.00 | 0.01 | 0.01 | 0.00 | 0.00 | 0.00 | 0.00 | 0.00 | 0.00 | 1.903 | 0.000 | 0.00 | 9.7 |
| 1.7 | 3.60 | 3.67 | 3.64 | 0.00 | 0.01 | 0.01 | 0.00 | 0.00 | 0.00 | 0.00 | 0.00 | 0.00 | 1.907 | 0.000 | 0.00 | 9.7 |
| 1.8 | 3.62 | 3.69 | 3.66 | 0.00 | 0.01 | 0.01 | 0.00 | 0.00 | 0.00 | 0.00 | 0.00 | 0.00 | 1.912 | 0.000 | 0.00 | 9.8 |
| 1.9 | 3.64 | 3.71 | 3.68 | 0.00 | 0.01 | 0.01 | 0.00 | 0.00 | 0.00 | 0.00 | 0.00 | 0.00 | 1.917 | 0.000 | 0.00 | 9.9 |
| 2.0 | 3.66 | 3.73 | 3.70 | 0.00 | 0.01 | 0.01 | 0.00 | 0.00 | 0.00 | 0.00 | 0.00 | 0.00 | 1.922 | 0.000 | 0.00 | 10.0 |
| 2.1 | 3.68 | 3.75 | 3.72 | 0.00 | 0.01 | 0.01 | 0.00 | 0.00 | 0.00 | 0.00 | 0.00 | 0.00 | 1.928 | 0.000 | 0.00 | 10.0 |
| 2.2 | 3.71 | 3.78 | 3.75 | 0.00 | 0.01 | 0.01 | 0.00 | 0.00 | 0.00 | 0.00 | 0.00 | 0.00 | 1.935 | 0.000 | 0.00 | 10.1 |
| 2.3 | 3.74 | 3.80 | 3.78 | 0.00 | 0.01 | 0.01 | 0.00 | 0.00 | 0.00 | 0.00 | 0.00 | 0.00 | 1.942 | 0.000 | 0.00 | 10.3 |
| 2.4 | 3.77 | 3.84 | 3.81 | 0.00 | 0.01 | 0.02 | 0.00 | 0.00 | 0.00 | 0.00 | 0.00 | 0.00 | 1.951 | 0.000 | 0.00 | 10.4 |
| 2.5 | 3.81 | 3.87 | 3.85 | 0.00 | 0.01 | 0.02 | 0.00 | 0.00 | 0.00 | 0.00 | 0.00 | 0.00 | 1.960 | 0.000 | 0.00 | 10.5 |
| 2.6 | 3.85 | 3.91 | 3.89 | -0.01 | 0.01 | 0.02 | 0.00 | 0.00 | 0.00 | 0.00 | 0.00 | 0.00 | 1.971 | 0.000 | 0.00 | 10.7 |
| 2.7 | 3.91 | 3.97 | 3.95 | -0.01 | 0.02 | 0.03 | 0.00 | 0.00 | 0.00 | 0.00 | 0.00 | 0.00 | 1.985 | 0.000 | 0.00 | 10.9 |
| 2.8 | 3.99 | 4.04 | 4.03 | -0.02 | 0.02 | 0.04 | 0.00 | 0.00 | 0.00 | 0.00 | 0.00 | 0.00 | 2.005 | 0.000 | 0.01 | 11.2 |
| 2.9 | 4.13 | 4.17 | 4.18 | -0.05 | 0.04 | 0.08 | 0.06 | 0.05 | 0.06 | -0.01 | 0.01 | 0.04 | 2.040 | 0.014 | 0.41 | 11.7 |
| 3.0 | 4.19 | 4.21 | 4.23 | -0.05 | 0.03 | 0.00 | 0.28 | 0.26 | 0.33 | -0.09 | 0.05 | 0.14 | 2.052 | 0.070 | 2.14 | 11.9 |
| 3.1 | 4.00 | 4.02 | 3.95 | 0.05 | -0.01 | -0.10 | 0.36 | 0.29 | 0.40 | -0.12 | 0.07 | 0.01 | 1.999 | 0.088 | 2.76 | 11.2 |
| 3.2 | 3.99 | 4.03 | 3.93 | 0.08 | -0.07 | -0.02 | 0.20 | 0.13 | 0.15 | -0.04 | 0.04 | -0.03 | 1.996 | 0.040 | 1.31 | 11.1 |
| 3.3 | 4.15 | 4.19 | 4.11 | 0.06 | -0.04 | -0.01 | 0.22 | 0.10 | 0.12 | -0.04 | -0.03 | -0.01 | 2.038 | 0.036 | 1.21 | 11.7 |
| 3.4 | 4.23 | 4.29 | 4.23 | 0.09 | 0.02 | -0.02 | 0.31 | 0.18 | 0.16 | -0.03 | 0.00 | -0.02 | 2.062 | 0.053 | 1.81 | 12.1 |
| 3.5 | 4.20 | 4.35 | 4.28 | 0.12 | -0.02 | 0.01 | 0.46 | 0.22 | 0.30 | -0.04 | 0.04 | -0.07 | 2.069 | 0.079 | 2.81 | 12.2 |
| 3.6 | 4.18 | 4.47 | 4.25 | 0.21 | -0.03 | 0.09 | 0.38 | 0.25 | 0.24 | 0.05 | 0.02 | -0.03 | 2.075 | 0.071 | 2.57 | 12.3 |
| 3.7 | 4.31 | 4.60 | 4.49 | 0.10 | -0.08 | 0.06 | 0.46 | 0.37 | 0.22 | 0.21 | 0.04 | 0.03 | 2.116 | 0.083 | 3.13 | 12.9 |
| 3.8 | 4.31 | 4.76 | 4.69 | -0.05 | -0.13 | 0.08 | 0.60 | 0.61 | 0.53 | 0.15 | -0.06 | 0.03 | 2.146 | 0.135 | 5.20 | 13.4 |
| 3.9 | 4.24 | 4.61 | 4.50 | -0.04 | -0.05 | 0.03 | 0.66 | 0.99 | 0.80 | 0.06 | -0.16 | 0.16 | 2.118 | 0.192 | 7.60 | 13.2 |
| 4.0 | 4.26 | 4.31 | 4.40 | 0.00 | 0.06 | -0.15 | 0.64 | 1.03 | 0.71 | 0.09 | -0.14 | -0.01 | 2.088 | 0.190 | 7.71 | 12.8 |
| 4.1 | 4.32 | 4.17 | 4.54 | -0.08 | 0.10 | 0.08 | 0.71 | 0.91 | 0.78 | 0.09 | -0.08 | -0.11 | 2.093 | 0.191 | 7.95 | 12.8 |
| 4.2 | 4.26 | 4.19 | 4.49 | -0.08 | 0.12 | 0.13 | 0.81 | 0.83 | 1.05 | 0.02 | -0.03 | 0.10 | 2.089 | 0.215 | 9.14 | 12.8 |
| 4.3 | 4.25 | 4.21 | 4.24 | -0.06 | 0.13 | -0.07 | 0.69 | 0.81 | 1.11 | 0.00 | 0.03 | 0.14 | 2.068 | 0.210 | 9.13 | 12.6 |
| 4.4 | 4.52 | 4.23 | 4.16 | -0.04 | 0.09 | -0.06 | 0.79 | 0.78 | 0.98 | -0.01 | 0.09 | -0.03 | 2.084 | 0.203 | 9.06 | 12.7 |
| 4.5 | 4.43 | 4.28 | 4.19 | -0.04 | -0.02 | 0.04 | 1.09 | 0.70 | 0.89 | 0.00 | 0.14 | -0.03 | 2.085 | 0.213 | 9.73 | 12.8 |
| 4.6 | 4.35 | 4.51 | 4.36 | -0.07 | -0.12 | 0.11 | 1.03 | 0.67 | 0.86 | -0.06 | 0.01 | 0.05 | 2.108 | 0.202 | 9.41 | 13.1 |
| 4.7 | 4.44 | 4.67 | 4.40 | 0.06 | 0.02 | 0.02 | 1.13 | 0.90 | 1.04 | -0.11 | -0.09 | 0.16 | 2.136 | 0.240 | 11.43 | 13.6 |
| 4.8 | 4.41 | 4.63 | 4.41 | 0.13 | 0.12 | -0.07 | 1.29 | 1.07 | 1.06 | 0.02 | 0.06 | 0.12 | 2.134 | 0.267 | 13.00 | 13.7 |
| 4.9 | 4.29 | 4.68 | 4.47 | 0.11 | -0.06 | -0.08 | 1.37 | 1.11 | 1.19 | 0.12 | 0.18 | 0.08 | 2.136 | 0.287 | 14.25 | 13.9 |
| 5.0 | 4.26 | 4.79 | 4.39 | -0.04 | -0.17 | -0.13 | 1.41 | 1.39 | 1.35 | 0.20 | 0.01 | 0.09 | 2.141 | 0.322 | 16.34 | 14.1 |
| 5.1 | 4.21 | 4.55 | 4.28 | -0.17 | -0.08 | -0.19 | 1.51 | 1.66 | 1.30 | 0.08 | -0.08 | 0.00 | 2.114 | 0.353 | 18.23 | 13.9 |
| 5.2 | 4.06 | 4.37 | 4.45 | -0.13 | -0.05 | -0.18 | 1.58 | 1.59 | 1.31 | -0.04 | -0.07 | -0.10 | 2.102 | 0.356 | 18.76 | 13.8 |
| 5.3 | 3.91 | 4.33 | 4.39 | -0.04 | -0.01 | -0.04 | 1.49 | 1.68 | 1.64 | -0.06 | -0.09 | -0.22 | 2.087 | 0.383 | 20.59 | 13.7 |
| 5.4 | 3.92 | 4.17 | 4.12 | -0.03 | 0.01 | 0.10 | 1.34 | 1.62 | 1.60 | 0.00 | -0.06 | -0.08 | 2.051 | 0.370 | 20.26 | 13.1 |
| 5.5 | 4.05 | 4.20 | 4.13 | -0.06 | -0.01 | 0.04 | 1.29 | 1.56 | 1.49 | -0.05 | -0.08 | -0.04 | 2.062 | 0.351 | 19.57 | 13.2 |
| 5.6 | 4.21 | 4.20 | 4.20 | 0.01 | 0.06 | 0.09 | 1.32 | 1.55 | 1.48 | -0.02 | -0.12 | -0.02 | 2.079 | 0.348 | 19.78 | 13.4 |
| 5.7 | 4.31 | 4.27 | 4.21 | -0.05 | 0.14 | 0.06 | 1.55 | 1.55 | 1.55 | 0.02 | -0.03 | 0.09 | 2.097 | 0.370 | 21.40 | 13.8 |
| 5.8 | 4.20 | 4.36 | 4.27 | -0.07 | 0.06 | -0.07 | 1.69 | 1.60 | 1.54 | -0.04 | 0.04 | 0.07 | 2.103 | 0.382 | 22.48 | 13.9 |
| 5.9 | 4.15 | 4.40 | 4.39 | -0.03 | 0.06 | -0.06 | 1.74 | 1.80 | 1.72 | -0.07 | 0.04 | -0.01 | 2.118 | 0.414 | 24.75 | 14.4 |
| 6.0 | 4.12 | 4.30 | 4.30 | 0.00 | -0.06 | -0.02 | 1.80 | 1.92 | 1.94 | -0.07 | 0.07 | -0.02 | 2.107 | 0.448 | 27.24 | 14.5 |
| 6.1 | 4.08 | 4.18 | 4.13 | 0.03 | -0.05 | -0.03 | 1.87 | 2.01 | 2.05 | -0.02 | -0.11 | -0.02 | 2.086 | 0.473 | 29.27 | 14.4 |
| 6.2 | 4.03 | 4.07 | 4.02 | -0.01 | 0.11 | 0.01 | 1.91 | 1.91 | 2.00 | -0.02 | -0.05 | -0.03 | 2.064 | 0.471 | 29.57 | 14.1 |
| 6.3 | 4.05 | 4.21 | 3.98 | 0.02 | 0.04 | 0.03 | 1.97 | 1.83 | 2.06 | -0.01 | 0.04 | 0.02 | 2.074 | 0.471 | 30.10 | 14.2 |
| 6.4 | 3.97 | 4.37 | 3.88 | -0.07 | 0.00 | -0.04 | 2.16 | 2.10 | 2.03 | 0.00 | -0.03 | 0.04 | 2.081 | 0.504 | 32.69 | 14.6 |
| 6.5 | 3.79 | 4.09 | 3.86 | -0.03 | 0.08 | -0.07 | 2.20 | 2.34 | 2.07 | -0.14 | -0.06 | 0.00 | 2.050 | 0.538 | 35.43 | 14.5 |
| 6.6 | 3.66 | 3.96 | 3.76 | 0.11 | 0.12 | -0.08 | 2.15 | 2.12 | 1.98 | -0.11 | 0.05 | -0.04 | 2.016 | 0.517 | 34.60 | 13.9 |
| 6.7 | 3.64 | 4.18 | 3.88 | 0.13 | 0.01 | -0.07 | 2.06 | 2.23 | 1.97 | -0.01 | 0.12 | -0.12 | 2.040 | 0.511 | 34.71 | 14.1 |
| 6.8 | 3.68 | 4.03 | 3.86 | 0.11 | -0.08 | 0.08 | 2.09 | 2.49 | 2.08 | 0.08 | 0.03 | -0.16 | 2.038 | 0.544 | 37.49 | 14.4 |
| 6.9 | 3.66 | 3.85 | 3.81 | 0.01 | -0.03 | 0.17 | 2.11 | 2.49 | 2.11 | 0.09 | -0.03 | -0.01 | 2.020 | 0.554 | 38.72 | 14.3 |
| 7.0 | 3.63 | 3.76 | 3.80 | 0.00 | -0.02 | 0.07 | 2.20 | 2.49 | 2.12 | 0.05 | -0.03 | 0.13 | 2.011 | 0.564 | 40.04 | 14.3 |
| 7.1 | 3.52 | 3.67 | 3.78 | -0.02 | 0.02 | -0.05 | 2.19 | 2.50 | 2.21 | 0.08 | -0.04 | 0.07 | 1.998 | 0.576 | 41.43 | 14.3 |
| 7.2 | 3.51 | 3.54 | 3.67 | -0.07 | -0.01 | -0.05 | 2.14 | 2.47 | 2.20 | 0.03 | 0.00 | 0.04 | 1.975 | 0.575 | 41.97 | 14.0 |
| 7.3 | 3.55 | 3.54 | 3.69 | -0.06 | -0.02 | -0.06 | 2.17 | 2.35 | 2.17 | -0.01 | -0.07 | 0.03 | 1.978 | 0.563 | 41.67 | 13.9 |
| 7.4 | 3.50 | 3.56 | 3.69 | -0.02 | 0.04 | -0.11 | 2.28 | 2.36 | 2.20 | -0.01 | -0.07 | 0.01 | 1.979 | 0.576 | 43.21 | 14.0 |
| 7.5 | 3.35 | 3.60 | 3.70 | -0.04 | 0.03 | -0.11 | 2.26 | 2.35 | 2.21 | -0.02 | -0.07 | -0.08 | 1.971 | 0.577 | 43.84 | 13.9 |
| 7.6 | 3.36 | 3.62 | 3.72 | -0.02 | 0.09 | -0.03 | 2.14 | 2.46 | 2.27 | -0.03 | -0.10 | -0.13 | 1.975 | 0.580 | 44.68 | 14.0 |
| 7.7 | 3.43 | 3.53 | 3.71 | 0.00 | 0.13 | 0.04 | 2.16 | 2.50 | 2.31 | -0.04 | -0.04 | -0.09 | 1.975 | 0.588 | 45.90 | 14.1 |
| 7.8 | 3.44 | 3.48 | 3.71 | 0.04 | 0.13 | 0.00 | 2.21 | 2.48 | 2.39 | -0.01 | -0.03 | -0.01 | 1.974 | 0.597 | 47.23 | 14.2 |
| 7.9 | 3.44 | 3.52 | 3.66 | 0.00 | 0.17 | -0.07 | 2.24 | 2.46 | 2.46 | 0.04 | 0.06 | -0.11 | 1.976 | 0.603 | 48.31 | 14.3 |
| 8.0 | 3.49 | 3.54 | 3.62 | -0.06 | 0.06 | 0.07 | 2.31 | 2.55 | 2.49 | 0.03 | 0.11 | -0.16 | 1.983 | 0.618 | 50.10 | 14.5 |
| 8.1 | 3.40 | 3.44 | 3.62 | -0.08 | 0.03 | 0.11 | 2.45 | 2.62 | 2.57 | -0.04 | 0.04 | -0.06 | 1.975 | 0.644 | 52.87 | 14.7 |
| 8.2 | 3.29 | 3.39 | 3.52 | -0.05 | 0.08 | 0.05 | 2.44 | 2.57 | 2.63 | -0.08 | 0.03 | -0.03 | 1.956 | 0.651 | 54.08 | 14.6 |
| 8.3 | 3.25 | 3.48 | 3.48 | 0.01 | 0.08 | 0.06 | 2.42 | 2.58 | 2.63 | -0.09 | 0.09 | -0.09 | 1.956 | 0.650 | 54.65 | 14.6 |
| 8.4 | 3.22 | 3.45 | 3.44 | 0.03 | 0.02 | 0.15 | 2.39 | 2.73 | 2.65 | -0.04 | 0.12 | -0.03 | 1.952 | 0.664 | 56.52 | 14.7 |
| 8.5 | 3.24 | 3.36 | 3.40 | -0.01 | -0.03 | 0.10 | 2.39 | 2.77 | 2.67 | -0.05 | 0.08 | 0.04 | 1.945 | 0.671 | 57.82 | 14.7 |
| 8.6 | 3.24 | 3.31 | 3.36 | 0.03 | -0.03 | 0.06 | 2.40 | 2.76 | 2.65 | -0.08 | 0.03 | 0.04 | 1.938 | 0.672 | 58.57 | 14.7 |
| 8.7 | 3.27 | 3.31 | 3.46 | 0.05 | 0.02 | 0.05 | 2.46 | 2.79 | 2.65 | -0.04 | 0.03 | 0.04 | 1.950 | 0.674 | 59.44 | 14.8 |
| 8.8 | 3.22 | 3.32 | 3.50 | 0.03 | -0.03 | 0.01 | 2.50 | 2.80 | 2.85 | -0.03 | 0.06 | 0.05 | 1.956 | 0.695 | 61.95 | 15.1 |
| 8.9 | 3.25 | 3.37 | 3.35 | 0.01 | -0.06 | -0.01 | 2.52 | 2.94 | 2.97 | -0.05 | -0.02 | -0.01 | 1.959 | 0.716 | 64.61 | 15.4 |
| 9.0 | 3.20 | 3.26 | 3.25 | 0.05 | 0.04 | 0.04 | 2.62 | 3.10 | 2.98 | -0.10 | -0.07 | -0.02 | 1.947 | 0.745 | 67.98 | 15.7 |
| 9.1 | 3.15 | 3.06 | 3.18 | 0.10 | 0.10 | 0.00 | 2.59 | 3.15 | 3.01 | -0.07 | 0.01 | 0.00 | 1.925 | 0.758 | 69.92 | 15.7 |
| 9.2 | 3.18 | 2.98 | 3.08 | 0.12 | 0.08 | 0.03 | 2.62 | 3.07 | 2.99 | -0.02 | 0.08 | -0.09 | 1.912 | 0.758 | 70.64 | 15.5 |
| 9.3 | 3.20 | 2.95 | 3.11 | 0.12 | 0.02 | 0.14 | 2.69 | 3.13 | 2.96 | 0.01 | 0.14 | -0.05 | 1.916 | 0.764 | 72.01 | 15.7 |
| 9.4 | 3.15 | 2.83 | 3.09 | 0.11 | -0.09 | 0.13 | 2.78 | 3.11 | 3.08 | 0.05 | 0.10 | 0.03 | 1.908 | 0.784 | 74.67 | 15.9 |
| 9.5 | 3.10 | 2.83 | 2.99 | 0.08 | -0.09 | 0.13 | 2.83 | 3.08 | 3.10 | 0.03 | -0.02 | 0.06 | 1.898 | 0.791 | 76.14 | 15.9 |
| 9.6 | 3.07 | 2.81 | 2.97 | 0.14 | -0.01 | 0.10 | 2.85 | 3.11 | 3.09 | 0.05 | -0.03 | 0.11 | 1.893 | 0.796 | 77.46 | 15.9 |
| 9.7 | 3.10 | 2.80 | 3.01 | 0.12 | 0.02 | 0.06 | 2.93 | 3.16 | 3.13 | 0.16 | 0.01 | 0.13 | 1.903 | 0.808 | 79.46 | 16.2 |
| 9.8 | 3.01 | 2.69 | 2.99 | -0.04 | -0.01 | 0.03 | 3.09 | 3.25 | 3.31 | 0.18 | 0.02 | 0.17 | 1.901 | 0.846 | 84.06 | 16.7 |
| 9.9 | 2.87 | 2.55 | 2.81 | -0.08 | -0.01 | -0.09 | 3.13 | 3.23 | 3.46 | 0.02 | 0.01 | 0.15 | 1.873 | 0.874 | 87.66 | 16.9 |
| 10.0 | 2.78 | 2.50 | 2.56 | 0.07 | -0.04 | -0.11 | 3.16 | 3.15 | 3.48 | 0.00 | 0.01 | 0.04 | 1.844 | 0.886 | 89.75 | 16.9 |
| 10.1 | 2.68 | 2.48 | 2.41 | 0.05 | -0.04 | -0.06 | 3.16 | 3.16 | 3.32 | 0.14 | -0.05 | 0.00 | 1.817 | 0.883 | 90.43 | 16.6 |
| 10.2 | 2.60 | 2.46 | 2.43 | -0.04 | 0.02 | -0.04 | 3.15 | 3.11 | 3.24 | 0.11 | -0.07 | -0.02 | 1.807 | 0.876 | 90.56 | 16.4 |
| 10.3 | 2.54 | 2.51 | 2.43 | -0.04 | 0.06 | -0.01 | 3.14 | 3.20 | 3.22 | 0.09 | -0.03 | -0.02 | 1.809 | 0.881 | 91.96 | 16.5 |
| 10.4 | 2.50 | 2.40 | 2.43 | -0.09 | 0.05 | 0.02 | 3.14 | 3.31 | 3.27 | 0.09 | 0.00 | -0.03 | 1.803 | 0.899 | 94.72 | 16.8 |
| 10.5 | 2.44 | 2.22 | 2.35 | -0.11 | 0.02 | 0.05 | 3.15 | 3.32 | 3.27 | 0.01 | 0.01 | 0.02 | 1.780 | 0.911 | 96.97 | 16.8 |
| 10.6 | 2.39 | 2.11 | 2.36 | -0.05 | 0.02 | 0.01 | 3.16 | 3.20 | 3.26 | -0.04 | -0.05 | 0.02 | 1.764 | 0.908 | 97.58 | 16.7 |
| 10.7 | 2.35 | 2.12 | 2.37 | 0.00 | 0.08 | 0.06 | 3.12 | 3.09 | 3.35 | 0.01 | -0.05 | 0.02 | 1.760 | 0.905 | 98.13 | 16.6 |
| 10.8 | 2.37 | 2.18 | 2.26 | -0.02 | 0.12 | 0.04 | 3.16 | 3.08 | 3.48 | 0.02 | 0.00 | 0.10 | 1.764 | 0.918 | 100.50 | 16.8 |
| 10.9 | 2.31 | 2.17 | 2.09 | -0.03 | 0.09 | -0.03 | 3.22 | 3.12 | 3.50 | 0.05 | 0.06 | 0.09 | 1.751 | 0.936 | 103.41 | 17.1 |
| 11.0 | 2.24 | 2.13 | 1.97 | -0.09 | 0.04 | -0.06 | 3.28 | 3.12 | 3.47 | 0.05 | 0.03 | 0.06 | 1.735 | 0.948 | 105.74 | 17.2 |
| 11.1 | 2.11 | 2.14 | 1.83 | -0.11 | 0.09 | -0.06 | 3.28 | 3.10 | 3.43 | -0.03 | 0.01 | 0.01 | 1.713 | 0.955 | 107.45 | 17.2 |
| 11.2 | 2.06 | 2.18 | 1.74 | -0.04 | 0.10 | 0.00 | 3.24 | 3.15 | 3.32 | -0.06 | 0.06 | 0.03 | 1.702 | 0.950 | 107.89 | 17.1 |
| 11.3 | 2.01 | 2.17 | 1.74 | 0.00 | 0.08 | -0.06 | 3.26 | 3.24 | 3.23 | -0.03 | 0.08 | 0.06 | 1.699 | 0.955 | 109.40 | 17.1 |
| 11.4 | 1.95 | 2.13 | 1.74 | -0.02 | 0.07 | -0.08 | 3.25 | 3.35 | 3.23 | 0.02 | 0.10 | -0.02 | 1.695 | 0.967 | 111.72 | 17.3 |
| 11.5 | 1.89 | 1.99 | 1.70 | -0.07 | 0.05 | 0.00 | 3.27 | 3.45 | 3.20 | 0.01 | 0.11 | -0.05 | 1.682 | 0.983 | 114.61 | 17.5 |
| 11.6 | 1.81 | 1.83 | 1.68 | -0.09 | 0.02 | 0.02 | 3.24 | 3.46 | 3.21 | -0.06 | 0.11 | 0.03 | 1.662 | 0.993 | 116.80 | 17.6 |
| 11.7 | 1.78 | 1.72 | 1.63 | -0.04 | 0.02 | -0.02 | 3.23 | 3.39 | 3.20 | -0.10 | 0.09 | 0.03 | 1.644 | 0.995 | 118.01 | 17.6 |
| 11.8 | 1.72 | 1.71 | 1.57 | 0.00 | 0.01 | -0.04 | 3.24 | 3.38 | 3.19 | -0.07 | 0.11 | 0.04 | 1.634 | 1.001 | 119.70 | 17.7 |
| 11.9 | 1.64 | 1.59 | 1.52 | 0.00 | 0.00 | -0.07 | 3.18 | 3.40 | 3.13 | -0.09 | 0.12 | 0.02 | 1.611 | 1.005 | 121.17 | 17.7 |
| 12.0 | 1.71 | 1.49 | 1.54 | 0.05 | -0.03 | -0.09 | 3.19 | 3.32 | 3.07 | -0.07 | 0.12 | 0.00 | 1.604 | 0.996 | 121.10 | 17.5 |
| 12.1 | 1.59 | 1.48 | 1.59 | 0.04 | -0.06 | -0.09 | 3.30 | 3.23 | 3.09 | -0.05 | 0.12 | -0.06 | 1.599 | 1.003 | 122.95 | 17.6 |
| 12.2 | 1.46 | 1.51 | 1.58 | 0.06 | -0.10 | -0.04 | 3.24 | 3.25 | 3.16 | -0.03 | 0.07 | -0.10 | 1.593 | 1.010 | 124.87 | 17.7 |
| 12.3 | 1.39 | 1.42 | 1.50 | 0.04 | -0.08 | 0.02 | 3.19 | 3.25 | 3.20 | -0.02 | 0.02 | -0.09 | 1.574 | 1.021 | 127.26 | 17.9 |
| 12.5 | 1.48 | 1.49 | 1.40 | 0.08 | -0.01 | 0.07 | 3.09 | 3.21 | 3.21 | -0.04 | 0.04 | -0.05 | 1.572 | 1.008 | 127.69 | 17.6 |
| 13.0 | 1.08 | 1.19 | 1.18 | 0.04 | 0.01 | 0.02 | 3.22 | 3.32 | 3.14 | 0.10 | 0.03 | 0.04 | 1.512 | 1.067 | 140.57 | 18.8 |
| 13.5 | 0.67 | 0.62 | 0.85 | -0.03 | -0.02 | -0.08 | 2.98 | 3.23 | 3.17 | 0.05 | -0.01 | 0.03 | 1.400 | 1.117 | 152.84 | 20.1 |
| 14.0 | 0.58 | 0.37 | 0.56 | 0.00 | 0.04 | 0.03 | 2.79 | 3.01 | 3.15 | 0.05 | 0.08 | -0.03 | 1.328 | 1.123 | 159.31 | 20.5 |
| 14.5 | 0.46 | 0.25 | 0.30 | -0.06 | -0.07 | -0.01 | 2.49 | 2.71 | 2.76 | 0.01 | 0.03 | 0.04 | 1.227 | 1.081 | 158.87 | 19.9 |
| 15.0 | 0.48 | 0.05 | 0.09 | -0.04 | -0.05 | -0.02 | 2.45 | 2.55 | 2.55 | -0.01 | 0.05 | 0.03 | 1.169 | 1.076 | 163.64 | 20.3 |
| 15.5 | 0.31 | -0.09 | 0.05 | -0.06 | -0.05 | -0.04 | 2.33 | 2.12 | 2.27 | 0.03 | 0.01 | 0.02 | 1.080 | 1.038 | 163.01 | 20.2 |
| 16.0 | 0.23 | 0.08 | -0.02 | -0.07 | -0.01 | -0.02 | 2.20 | 2.03 | 2.05 | 0.00 | -0.05 | -0.04 | 1.047 | 1.000 | 162.20 | 19.4 |
| 16.5 | 0.17 | 0.17 | 0.02 | -0.02 | -0.02 | 0.03 | 2.06 | 1.87 | 1.89 | -0.07 | -0.03 | 0.01 | 1.016 | 0.955 | 159.72 | 18.4 |
| 17.0 | 0.11 | 0.10 | -0.02 | 0.03 | -0.05 | 0.00 | 1.94 | 1.79 | 1.84 | -0.02 | -0.04 | 0.02 | 0.981 | 0.947 | 163.14 | 18.6 |
| 17.5 | 0.00 | 0.01 | 0.00 | 0.05 | 0.07 | -0.03 | 1.86 | 1.74 | 1.67 | -0.07 | -0.02 | -0.04 | 0.938 | 0.937 | 166.22 | 19.0 |
| 18.0 | -0.01 | 0.00 | 0.00 | 0.07 | 0.01 | 0.03 | 1.61 | 1.62 | 1.54 | -0.03 | 0.01 | -0.07 | 0.891 | 0.892 | 162.78 | 18.5 |
| 18.5 | 0.02 | 0.03 | 0.04 | 0.02 | 0.00 | 0.03 | 1.57 | 1.40 | 1.42 | 0.02 | 0.02 | -0.02 | 0.864 | 0.847 | 158.87 | 17.6 |
| 19.0 | -0.02 | 0.00 | 0.05 | 0.01 | 0.00 | 0.02 | 1.48 | 1.38 | 1.37 | 0.00 | -0.01 | 0.02 | 0.842 | 0.837 | 161.17 | 17.7 |
| 19.5 | -0.01 | -0.01 | 0.03 | 0.01 | 0.00 | 0.01 | 1.38 | 1.31 | 1.31 | 0.00 | -0.01 | -0.02 | 0.817 | 0.815 | 161.15 | 17.6 |
| 20.0 | -0.03 | 0.04 | 0.03 | 0.01 | 0.03 | 0.01 | 1.25 | 1.18 | 1.26 | 0.00 | 0.02 | 0.03 | 0.788 | 0.780 | 158.13 | 17.2 |
| 20.5 | -0.08 | 0.03 | 0.06 | 0.03 | -0.03 | -0.03 | 1.20 | 1.13 | 1.15 | 0.02 | 0.02 | 0.03 | 0.764 | 0.761 | 158.03 | 17.2 |
| 21.0 | -0.02 | 0.05 | 0.03 | 0.01 | -0.02 | -0.05 | 1.10 | 1.08 | 1.07 | 0.00 | -0.01 | -0.01 | 0.744 | 0.730 | 155.30 | 16.8 |
| 21.5 | -0.02 | 0.07 | 0.05 | 0.00 | -0.02 | -0.02 | 1.03 | 0.99 | 1.07 | 0.00 | -0.01 | -0.01 | 0.728 | 0.706 | 153.75 | 16.4 |
| 22.0 | 0.01 | 0.10 | 0.02 | 0.00 | 0.01 | 0.00 | 1.00 | 0.99 | 0.98 | 0.02 | 0.00 | -0.01 | 0.719 | 0.689 | 153.57 | 16.1 |
| 22.5 | -0.01 | 0.06 | 0.07 | 0.00 | 0.01 | -0.01 | 0.90 | 0.96 | 0.90 | -0.02 | -0.03 | -0.03 | 0.692 | 0.665 | 151.60 | 16.3 |
| 23.0 | 0.02 | 0.06 | 0.06 | 0.02 | 0.00 | 0.00 | 0.84 | 0.86 | 0.90 | 0.01 | -0.02 | -0.01 | 0.675 | 0.641 | 149.47 | 16.1 |
| 23.5 | 0.03 | 0.05 | 0.05 | 0.00 | 0.01 | 0.01 | 0.80 | 0.84 | 0.83 | 0.01 | 0.00 | -0.01 | 0.659 | 0.626 | 149.03 | 16.2 |
| 24.0 | 0.04 | 0.08 | 0.04 | -0.02 | 0.00 | 0.01 | 0.75 | 0.78 | 0.82 | 0.01 | -0.01 | -0.01 | 0.647 | 0.603 | 146.80 | 15.9 |
| 24.5 | 0.06 | 0.08 | 0.03 | -0.02 | 0.01 | 0.01 | 0.72 | 0.75 | 0.76 | 0.01 | -0.01 | -0.01 | 0.634 | 0.586 | 145.52 | 15.8 |
| 25.0 | 0.07 | 0.06 | 0.02 | -0.02 | 0.00 | 0.00 | 0.70 | 0.70 | 0.70 | 0.00 | 0.01 | 0.00 | 0.613 | 0.572 | 144.96 | 16.3 |

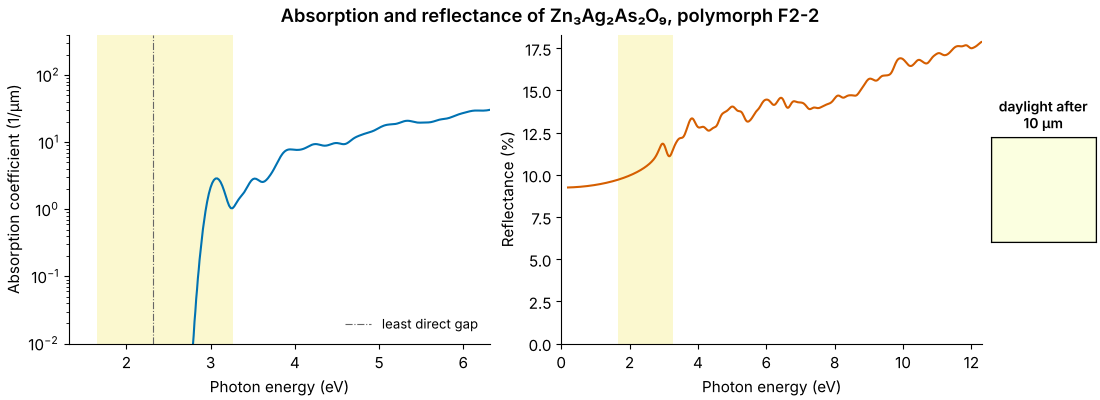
The absorption coefficient of the mean permittivity (left), and the reflectance face on as a mean over polarisations, smoothed by 0.05 eV (middle), moved up by 1.27 eV to HSE06's gap. Yellow marks the visible range. The square is the colour of daylight after 10 µm of the crystal, with no loss to reflection.

Daylight that has passed 10 µm of the crystal has the CIELAB coordinates L* 100, a* -8, b* 16, which is pale yellow-green. With no shift it has L* 0, a* 1, b* 0, which is black. Daylight and the eye are the CIE's standards, D65 and the observer of 1931.

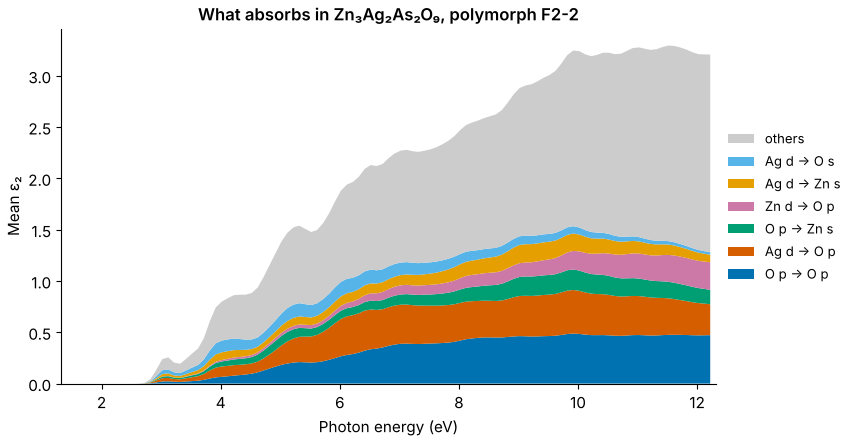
The mean ε₂, moved up by 1.27 eV to HSE06's gap, smoothed by 0.1 eV and split by the shells on which its transitions start and end. The shares are those at the coarser mesh's points, by the states' weights in the atoms' spheres.

#### Energy loss and films

A fast electron loses energy in proportion to −Im(1/ε), which peaks at a plasmon, where ε₁ passes through zero. A peak at which ε₁ stays far from zero comes from transitions between bands, and the main plasmon can lie above the range shown. Local fields, which are left out, move such peaks, and transitions above 30 eV count here only by their static part. The curve is highest near the end of its range, and isn't reliable there, since local fields can damp such a rise strongly and the calculated bands are running out.

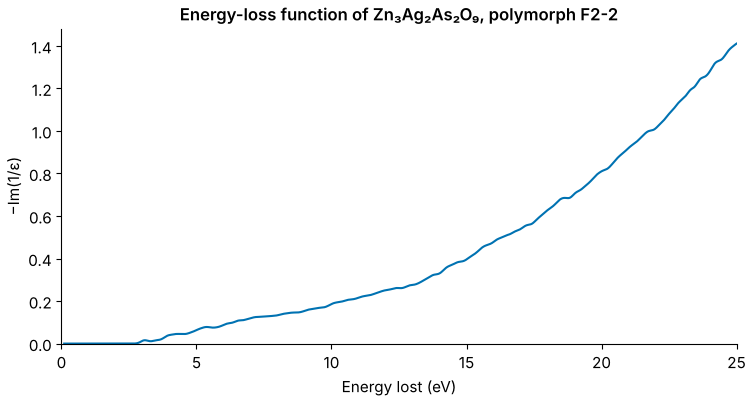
The loss function of the mean permittivity, as fast electrons would see it at small angles, moved up by 1.27 eV to HSE06's gap, smoothed by 0.1 eV.

A free-standing film of thickness d passes the share |(1 − r²) e^(iδ) / (1 − r² e^(2iδ))|² of the light, with r = (√ε − 1)/(√ε + 1) and δ = 2π √ε d/λ. The table gives it in %, for the mean permittivity.

| Wavelength (nm) | 50 nm | 200 nm | 1000 nm |
| --- | --- | --- | --- |
| 193 | 14.9 | 0.1 | 0.0 |
| 248 | 37.3 | 2.9 | 0.0 |
| 355 | 56.8 | 41.0 | 4.9 |
| 405 | 56.2 | 50.3 | 4.4 |
| 486 | 67.4 | 68.4 | 96.1 |
| 589 | 73.3 | 74.7 | 67.3 |
| 656 | 76.5 | 89.0 | 90.0 |
| 1064 | 88.6 | 77.6 | 68.9 |
| 1550 | 94.1 | 68.8 | 69.9 |
| 2500 | 97.6 | 77.2 | 68.9 |

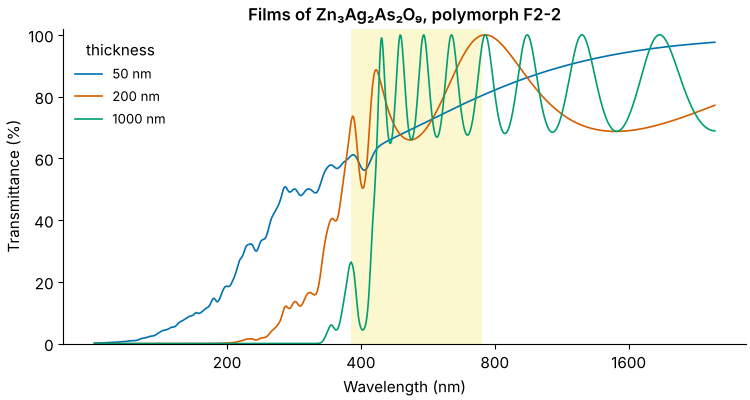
The transmittance of free-standing films of fine grains, with their interference fringes, moved up by 1.27 eV to HSE06's gap. Yellow marks the visible range.

#### Refractive index

Under the gap the principal indices are the roots of the tensor's eigenvalues, and the birefringence is the greatest less the least. The lattice's part, which lowers the index in the infrared, is left out.

| Wavelength (nm) | Least | Middle | Greatest | Mean | Birefringence |
| --- | --- | --- | --- | --- | --- |
| 589 | 1.918 | 1.929 | 1.938 | 1.928 | 0.020 |
| 656 | 1.906 | 1.917 | 1.926 | 1.916 | 0.020 |
| 1064 | 1.878 | 1.889 | 1.898 | 1.888 | 0.020 |
| 1550 | 1.870 | 1.882 | 1.890 | 1.880 | 0.020 |
| 2500 | 1.866 | 1.877 | 1.886 | 1.876 | 0.020 |
| 5000 | 1.864 | 1.876 | 1.884 | 1.874 | 0.020 |

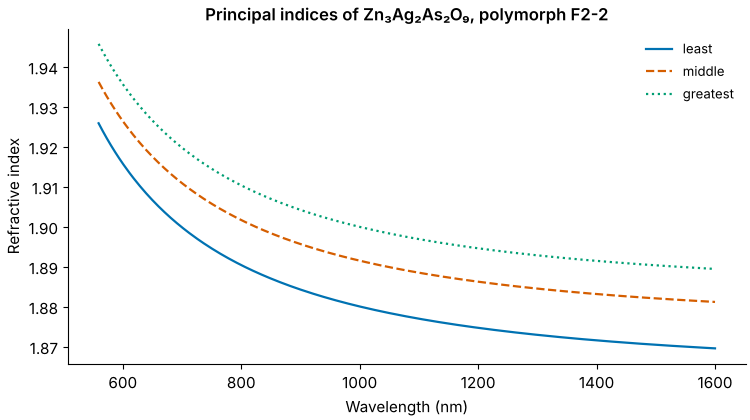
The three principal refractive indices where the crystal doesn't absorb by direct transitions, moved up by 1.27 eV to HSE06's gap. The lattice's part is left out.

Up to 1.74 eV the mean permittivity fits Sellmeier's form n² = 2.4831 + 1.0277 λ²/(λ² − 0.05794), with λ in µm, and misses by 2.7e-05 as a root mean square. From it come the group index, n − λ dn/dλ, and the dispersion of the group velocity, λ³/(2πc²) d²n/dλ². The lattice's part, which turns the dispersion negative in the infrared, is left out.

| Wavelength (nm) | Index | Group index | Dispersion (fs²/mm) |
| --- | --- | --- | --- |
| 1064 | 1.888 | 1.919 | 187 |
| 1550 | 1.880 | 1.894 | 117 |
| 2500 | 1.876 | 1.881 | 70 |

#### Excitons

The band structure's run gave the edges' curvatures along x, y and z, as inverse masses in units of the free electron's: 0.157, 0.052, 0.168 for holes and 3.360, 3.265, 3.444 for electrons. Their means are 0.126 and 3.356, so the reduced mass is μ = 1/(0.126 + 3.356) = 0.287. With the electronic permittivity ε = 3.51, the hydrogen model binds an exciton by 13.606 eV × μ/ε² = 317 meV, at a radius of 0.529 Å × ε/μ = 6.5 Å. That radius is under 8 Å, the least at which the model is trusted here, so the number only says that the exciton is tightly bound.

#### As a solar absorber

A film of thickness d with a mirror behind it absorbs the share 1 − exp(−2αd) of each energy in the standard spectrum AM1.5G (ASTM G173, 1000 W/m²), which gives its short-circuit current J. Its dark current is taken as the emission of a perfect absorber with its gap of 2.3172 eV, without spin–orbit coupling, at 300 K: J₀ = 2πq (kT)³ (x² + 2x + 2) exp(−x)/(h³c²) = 2.66e-33 mA/cm², with q the electron's charge and x the gap over kT. So a weak edge lowers the current, and isn't allowed to raise the open-circuit voltage, V = kT ln(J/J₀ + 1)/q. The efficiency is the greatest power on the diode's curve, J × V × the fill factor, over the sunlight's. All the sunlight above the gap would give 8.7 mA/cm² and 16.1%, which is Shockley and Queisser's limit. Defects, reflection and transport are left out.

| Thickness (nm) | J (mA/cm²) | Share of the light above the gap (%) | V (V) | Fill factor | Efficiency (%) |
| --- | --- | --- | --- | --- | --- |
| 50 | 0.47 | 5 | 1.920 | 0.929 | 0.8 |
| 100 | 0.83 | 10 | 1.934 | 0.930 | 1.5 |
| 200 | 1.35 | 16 | 1.947 | 0.930 | 2.4 |
| 500 | 2.08 | 24 | 1.958 | 0.930 | 3.8 |
| 1000 | 2.44 | 28 | 1.962 | 0.931 | 4.5 |
| 2000 | 2.65 | 30 | 1.964 | 0.931 | 4.8 |
| 5000 | 2.84 | 33 | 1.966 | 0.931 | 5.2 |

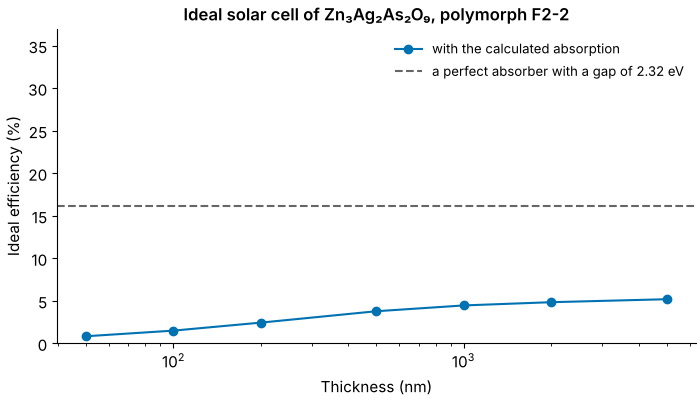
An ideal solar cell's efficiency against the film's thickness, with two passes of the light and a perfect absorber's dark current.

#### Error bars

Each value was found again from the coarser mesh's spectrum, and with the gap raised by its own error bar. Its error bar is the root of the sum of the two changes' squares. That covers the sampling of the Brillouin zone alone. The last column has each value with r²SCAN+rVV10's own gap, and so shows how much it hangs on the functional. Neither covers excitons, local fields or the lattice's motion.

|  | Finer mesh | Coarser mesh | Gap raised by its error bar | ± | With no shift |
| --- | --- | --- | --- | --- | --- |
| Mean electronic permittivity after the shift | 3.511 | 3.658 | 3.500 | 0.147 | 3.946 |
| Least principal permittivity | 3.471 | 3.396 | 3.460 | 0.077 | 3.902 |
| Greatest principal permittivity | 3.546 | 3.797 | 3.534 | 0.251 | 3.988 |
| Mean index at 589 nm | 1.9284 | 1.9835 | 1.9241 | 0.0552 | – |
| Birefringence at 589 nm without local fields | 0.0199 | 0.1403 | 0.0198 | 0.1204 | – |
| Energy at which absorption first reaches 1 per µm (eV) | 2.942 | 2.734 | 2.982 | 0.212 | 1.713 |
| Absorption 0.5 eV above the least direct gap (1/µm) | 0.03 | 2.42 | 0.03 | 2.40 | 0.02 |
| Absorption 1 eV above the least direct gap (1/µm) | 1.32 | 1.96 | 1.34 | 0.64 | 0.79 |
| Ideal solar efficiency of a 500 nm film (%) | 3.78 | 6.59 | 3.47 | 2.83 | 12.57 |
| Ideal solar efficiency of a 2 µm film (%) | 4.84 | 8.29 | 4.48 | 3.46 | 16.80 |
| Solar limit of a perfect absorber with the same gap (%) | 16.14 | 16.14 | 15.32 | 0.82 | 31.88 |
| Reflectance at 589 nm (%) | 10.05 | 10.87 | 9.99 | 0.82 | 12.75 |

The error bar of HSE06's gaps is the 0.0403 eV between its two meshes, and covers the mesh alone.

#### Limits

The shift rests on HSE06. Another hybrid can give another gap, which the error bars don't cover.

The exciton's radius is too small for the hydrogen model, so its binding is only a rough size.

Local fields differ between the axes, so they can change the birefringence by far more than its error bar here. A self-consistent response to a field includes them, and this spectrum doesn't.

Gaussians at a few k-points give the absorption just above the edge as separate bumps, and what they spill under the least direct gap is cut from ε₂ but kept in ε₁. So the onset and any thin film's efficiency are rough.



Further known sources of error: the limited number of empty bands.

## Carrier masses of Zn3Ag2As2O9 (F2-2)

The bands are VASP's, in r²SCAN, with a Hubbard U where the polymorph has one.

The values are those of state F2-2, which stands for the polymorph.

### The bands

The cell, in Å, is the one relaxed in r²SCAN+rVV10, with 64 atoms. Tensors below are in its Cartesian frame, directions in square brackets are the nearest short multiples of its vectors, within 8°, and k-points are fractions of its reciprocal vectors.

```
    7.8261     0.0165    -0.0136
   -0.2386     9.8849     0.0091
   -0.1722    -0.2143    10.3642
```

The density was found in r²SCAN without spin–orbit coupling, in VASP, with plane waves to 500 eV on a 4×3×3 mesh. rVV10, which serves the forces, is left out.

VASP printed these iterations, with the energy, its change and the residuals:

```
       N       E                     dE             d eps       ncg     rms          rms(c)
DAV:   1    -0.674769711675E+03   -0.67477E+03   -0.15384E+01 22992   0.258E+01    0.404E+00
DAV:   2    -0.674538687843E+03    0.23102E+00   -0.21727E+00 20648   0.211E+01    0.168E+00
DAV:   3    -0.674550042956E+03   -0.11355E-01   -0.24361E-01 25632   0.414E+00    0.896E-01
DAV:   4    -0.674546974072E+03    0.30689E-02   -0.27655E-02 24312   0.236E+00    0.244E-01
DAV:   5    -0.674547564536E+03   -0.59046E-03   -0.13812E-02 19344   0.118E+00    0.809E-02
DAV:   6    -0.674547694273E+03   -0.12974E-03   -0.27909E-03 15536   0.660E-01    0.399E-02
DAV:   7    -0.674547689483E+03    0.47896E-05   -0.65163E-04 13072   0.342E-01    0.181E-02
DAV:   8    -0.674547693276E+03   -0.37930E-05   -0.27224E-04 10632   0.121E-01    0.105E-02
DAV:   9    -0.674547688163E+03    0.51128E-05   -0.69256E-05  9544   0.116E-01
   1 F= -.67454769E+03 E0= -.67454769E+03  d E =-.120963E-56
```

Transport needs the bands' slopes within a few kT of each edge, which a uniform mesh smooths over where a valley is narrow. So the levels were found on a 6×4×4 mesh, and its spacing was then halved, up to three times, wherever a band bends sharply near an edge. That gave 102 distinct k-points, 52 of them on the uniform mesh. 25 valence and 2 conduction bands come within 1.2 eV of the edges, and BoltzTraP2 fitted each by a Fourier series that reaches 173 Å in real space. The density, the levels and the fit took 16208 s on 16 CPUs (AMD EPYC).

These are the levels in eV that VASP returned at those k-points, beginning with the nearest to either edge. V1 is the highest valence level and C1 the lowest conduction level.

| k | V3 | V2 | V1 | C1 | C2 |
| --- | --- | --- | --- | --- | --- |
| (0, 0, 0) | 3.1513 | 3.1890 | 3.2936 | 4.3842 | 6.5385 |
| (0, 0.125, 0.125) | 3.1404 | 3.1953 | 3.2954 | 4.5318 | 6.3567 |
| (0, 0.25, 0.125) | 3.1236 | 3.1941 | 3.2941 | 4.7352 | 6.1272 |
| (0, 0.25, 0.25) | 3.1203 | 3.2024 | 3.2937 | 4.9145 | 6.1184 |
| (0.083, −0.125, −0.125) | 3.1432 | 3.1864 | 3.2936 | 4.5766 | 6.3851 |
| (0, 0.062, 0) | 3.1499 | 3.1889 | 3.2933 | 4.4037 | 6.5085 |
| (0.042, 0, 0) | 3.1503 | 3.1892 | 3.2929 | 4.3985 | 6.5411 |
| (0, 0, 0.062) | 3.1513 | 3.1907 | 3.2927 | 4.4030 | 6.4998 |
| (0.042, 0, −0.062) | 3.1515 | 3.1889 | 3.2925 | 4.4164 | 6.5077 |
| (0.042, −0.062, 0) | 3.1497 | 3.1883 | 3.2925 | 4.4167 | 6.5129 |
| (0, 0.125, 0.25) | 3.1393 | 3.2041 | 3.2924 | 4.7279 | 6.0866 |
| (0, 0.125, 0) | 3.1458 | 3.1884 | 3.2923 | 4.4609 | 6.4179 |
| (0.083, −0.25, −0.125) | 3.1280 | 3.1842 | 3.2923 | 4.7720 | 6.1571 |
| (0.083, −0.125, −0.25) | 3.1423 | 3.1915 | 3.2917 | 4.7662 | 6.1175 |
| (0.083, 0.125, 0.125) | 3.1331 | 3.2027 | 3.2916 | 4.5892 | 6.3608 |
| (0.083, 0, 0) | 3.1472 | 3.1900 | 3.2909 | 4.4404 | 6.5483 |
| (0, 0.062, −0.062) | 3.1515 | 3.1901 | 3.2906 | 4.4223 | 6.4837 |
| (0, 0, 0.125) | 3.1513 | 3.1952 | 3.2902 | 4.4580 | 6.3897 |
| (0.083, 0.125, 0) | 3.1399 | 3.1913 | 3.2902 | 4.5187 | 6.4295 |
| (0.083, −0.125, 0) | 3.1448 | 3.1865 | 3.2895 | 4.5101 | 6.4380 |
| (0.042, −0.062, 0.062) | 3.1501 | 3.1915 | 3.2894 | 4.4358 | 6.4835 |
| (0.083, 0, −0.125) | 3.1513 | 3.1886 | 3.2893 | 4.5090 | 6.4167 |
| (0, 0.25, 0) | 3.1318 | 3.1862 | 3.2886 | 4.6707 | 6.1093 |
| (0.167, −0.25, −0.25) | 3.1234 | 3.1773 | 3.2882 | 5.0564 | 6.2184 |
| (0.083, 0.25, 0) | 3.1271 | 3.1894 | 3.2870 | 4.7249 | 6.1261 |
| (0.083, −0.25, 0) | 3.1324 | 3.1827 | 3.2863 | 4.7105 | 6.1383 |
| (0.083, 0, 0.125) | 3.1448 | 3.2014 | 3.2860 | 4.5141 | 6.3934 |
| (0, 0.375, 0) | 3.1167 | 3.1832 | 3.2844 | 4.9675 | 5.7422 |
| (0.167, 0, 0) | 3.1364 | 3.1925 | 3.2843 | 4.5967 | 6.5674 |
| (0.167, 0.125, 0) | 3.1295 | 3.1939 | 3.2843 | 4.6720 | 6.4672 |
| (0.167, 0, −0.125) | 3.1421 | 3.1856 | 3.2836 | 4.6569 | 6.4669 |
| (0.167, −0.125, 0) | 3.1361 | 3.1875 | 3.2829 | 4.6560 | 6.4842 |
| (0.083, −0.375, 0) | 3.1175 | 3.1804 | 3.2828 | 4.9991 | 5.7777 |
| (0.083, 0, −0.25) | 3.1524 | 3.1971 | 3.2827 | 4.7038 | 6.0895 |
| (0, 0.5, 0) | 3.1099 | 3.1818 | 3.2826 | 5.2287 | 5.4578 |
| (0, 0, 0.25) | 3.1514 | 3.2076 | 3.2824 | 4.6607 | 6.0588 |
| (0, 0.125, −0.125) | 3.1496 | 3.1947 | 3.2824 | 4.5317 | 6.3702 |
| (0.167, 0.25, 0) | 3.1195 | 3.1915 | 3.2822 | 4.8645 | 6.1858 |
| (0.167, −0.25, 0.5) | 3.1150 | 3.1859 | 3.2822 | 5.5519 | 5.6797 |
| (0.083, 0.125, −0.125) | 3.1481 | 3.1900 | 3.2822 | 4.5847 | 6.3934 |
| (0.167, 0.25, 0.25) | 3.1065 | 3.2158 | 3.2816 | 5.0894 | 6.1792 |
| (0.167, −0.25, 0) | 3.1277 | 3.1814 | 3.2807 | 4.8375 | 6.2103 |
| (0, 0.25, 0.5) | 3.1251 | 3.2100 | 3.2798 | 5.4365 | 5.5640 |
| (0.167, 0, 0.125) | 3.1338 | 3.2048 | 3.2789 | 4.6659 | 6.4234 |
| (0.083, −0.125, 0.125) | 3.1445 | 3.1984 | 3.2787 | 4.5812 | 6.3782 |
| (0, 0.5, 0.5) | 3.1042 | 3.2082 | 3.2785 | 5.7680 | 6.0526 |
| (0.167, 0, −0.25) | 3.1456 | 3.1872 | 3.2784 | 4.8345 | 6.1618 |
| (0.167, 0.5, 0.5) | 3.0963 | 3.1961 | 3.2784 | 5.8601 | 6.1420 |
| (0.167, 0.5, −0.25) | 3.1101 | 3.1786 | 3.2784 | 5.5346 | 5.7539 |
| (0.167, 0.125, −0.125) | 3.1392 | 3.1867 | 3.2784 | 4.7303 | 6.4407 |
| (0.167, 0.5, 0) | 3.1091 | 3.1808 | 3.2780 | 5.3582 | 5.5896 |
| (0.333, 0.5, 0.5) | 3.0756 | 3.1766 | 3.2780 | 6.0989 | 6.3828 |
| (0.5, 0.5, 0.5) | 3.0618 | 3.1689 | 3.2779 | 6.2913 | 6.6178 |
| (0.333, −0.25, 0.5) | 3.0881 | 3.1676 | 3.2778 | 5.8571 | 6.0010 |
| (0.083, 0, 0.25) | 3.1453 | 3.2137 | 3.2778 | 4.7124 | 6.0727 |
| (0.083, 0.25, −0.125) | 3.1359 | 3.1886 | 3.2770 | 4.7842 | 6.1602 |
| (0, 0.25, −0.125) | 3.1352 | 3.1937 | 3.2767 | 4.7337 | 6.1416 |
| (0.083, 0, −0.375) | 3.1517 | 3.2063 | 3.2763 | 4.9877 | 5.7201 |
| (0, 0.5, 0.25) | 3.1020 | 3.2050 | 3.2760 | 5.4169 | 5.6363 |
| (0.25, 0, 0) | 3.1224 | 3.1954 | 3.2758 | 4.8264 | 6.5376 |
| (0, 0, 0.375) | 3.1522 | 3.2158 | 3.2757 | 4.9526 | 5.6854 |
| (0, 0.375, −0.125) | 3.1167 | 3.1919 | 3.2757 | 5.0212 | 5.7870 |
| (0.25, 0, −0.125) | 3.1266 | 3.1870 | 3.2754 | 4.8777 | 6.4995 |
| (0.333, 0.5, −0.25) | 3.0942 | 3.1699 | 3.2751 | 5.8432 | 6.0729 |
| (0.25, −0.125, 0) | 3.1228 | 3.1905 | 3.2748 | 4.8747 | 6.5165 |
| (0, 0, 0.5) | 3.1527 | 3.2176 | 3.2737 | 5.2472 | 5.3645 |
| (0.167, −0.125, 0.125) | 3.1343 | 3.1993 | 3.2736 | 4.7235 | 6.4140 |
| (0.083, −0.375, 0.125) | 3.1119 | 3.1955 | 3.2735 | 5.0535 | 5.8214 |
| (0.167, 0.25, 0.5) | 3.1175 | 3.2074 | 3.2728 | 5.5576 | 5.6934 |
| (0.333, −0.25, −0.25) | 3.0986 | 3.1769 | 3.2727 | 5.4502 | 6.4025 |
| (0.167, 0, 0.25) | 3.1343 | 3.2136 | 3.2721 | 4.8502 | 6.1285 |
| (0.167, 0, 0.5) | 3.1411 | 3.2018 | 3.2714 | 5.3771 | 5.4983 |
| (0.5, 0.25, 0.5) | 3.0716 | 3.1702 | 3.2712 | 6.1420 | 6.3811 |
| (0.5, 0.5, 0.25) | 3.0749 | 3.1804 | 3.2710 | 6.1450 | 6.4187 |
| (0.333, −0.25, 0.25) | 3.0951 | 3.1817 | 3.2709 | 5.4707 | 6.3611 |
| (0.5, 0.25, −0.25) | 3.0873 | 3.1715 | 3.2706 | 5.9258 | 6.1102 |
| (0, 0.125, −0.25) | 3.1482 | 3.2118 | 3.2701 | 4.7271 | 6.0930 |
| (0.333, 0.5, 0) | 3.0977 | 3.1852 | 3.2694 | 5.6959 | 5.9378 |
| (0.333, 0.25, 0) | 3.1011 | 3.1944 | 3.2693 | 5.3233 | 6.3521 |
| (0.25, −0.125, 0.125) | 3.1213 | 3.1974 | 3.2692 | 4.9368 | 6.4520 |
| (0.083, −0.125, 0.375) | 3.1421 | 3.2138 | 3.2691 | 5.0521 | 5.7509 |
| (0.167, 0.5, 0.25) | 3.0914 | 3.2128 | 3.2688 | 5.5364 | 5.7620 |
| (0.333, 0.25, 0.5) | 3.0912 | 3.1867 | 3.2688 | 5.8706 | 6.0237 |
| (0.333, 0.25, −0.25) | 3.1097 | 3.1731 | 3.2684 | 5.4883 | 6.3867 |
| (0.167, 0.25, −0.25) | 3.1323 | 3.1898 | 3.2678 | 5.0760 | 6.2270 |
| (0.333, 0.5, 0.25) | 3.0794 | 3.1977 | 3.2678 | 5.8484 | 6.0880 |
| (0.333, −0.25, 0) | 3.1061 | 3.1877 | 3.2678 | 5.2772 | 6.3919 |
| (0, 0.125, −0.375) | 3.1463 | 3.2191 | 3.2677 | 5.0103 | 5.7304 |
| (0.083, −0.125, 0.25) | 3.1428 | 3.2137 | 3.2676 | 4.7735 | 6.1064 |
| (0.333, 0, 0) | 3.1093 | 3.1978 | 3.2675 | 5.1036 | 6.3494 |
| (0.5, 0.5, 0) | 3.0883 | 3.1886 | 3.2656 | 6.0377 | 6.2900 |
| (0.333, 0.25, 0.25) | 3.0863 | 3.2107 | 3.2650 | 5.5084 | 6.3349 |
| (0.167, −0.25, 0.25) | 3.1165 | 3.2052 | 3.2649 | 5.0664 | 6.2045 |
| (0, 0.25, −0.25) | 3.1314 | 3.2127 | 3.2640 | 4.9112 | 6.1382 |
| (0.333, 0, −0.25) | 3.1116 | 3.1836 | 3.2640 | 5.2831 | 6.3405 |
| (0.333, 0, 0.25) | 3.1040 | 3.2013 | 3.2632 | 5.3081 | 6.2833 |
| (0.333, 0, 0.5) | 3.1050 | 3.1843 | 3.2627 | 5.7187 | 5.8517 |
| (0.5, 0.25, 0) | 3.0929 | 3.1939 | 3.2624 | 5.7913 | 5.9733 |
| (0.5, 0.25, 0.25) | 3.0785 | 3.1932 | 3.2616 | 5.9188 | 6.1196 |
| (0.5, 0, 0) | 3.0971 | 3.2001 | 3.2588 | 5.6627 | 5.8092 |
| (0.5, 0, 0.25) | 3.0900 | 3.1899 | 3.2573 | 5.8000 | 5.9606 |
| (0.5, 0, 0.5) | 3.0815 | 3.1800 | 3.2567 | 6.0458 | 6.2533 |

BoltzTraP2 returned 3.2960 eV for the valence band's top and 4.3842 eV for the conduction band's bottom. Their difference is a gap of 1.088 eV, against 1.048 eV in the run that relaxed the cell, which had rVV10 and other settings. A semilocal gap is too narrow, and a hybrid functional widens it by mixing in exact exchange. In separate runs in our DFT code, the dielectric-dependent hybrid of r²SCAN made this state's gap 2.247 eV wider than r²SCAN did, so for transport the two sides were moved that much further apart. That matters only for carriers that heat excites across it, and leaves the masses as they are.

A series can swing between its points, so 28 further k-points beside the edges were calculated and kept out of the fit:

| k | V1 calculated | V1 fitted | C1 calculated | C1 fitted |
| --- | --- | --- | --- | --- |
| (−0.007, 0.007, −0.018) | 3.2934 | 3.2934 | 4.3864 | 4.3865 |
| (0.019, −0.039, −0.013) | 3.2936 | 3.2936 | 4.3952 | 4.3954 |
| (−0.047, −0.024, 0.048) | 3.2921 | 3.2921 | 4.4162 | 4.4161 |
| (0.038, −0.102, 0.088) | 3.2858 | 3.2859 | 4.4825 | 4.4826 |
| (−0.007, 0.007, 0.232) | 3.2845 | 3.2845 | 4.6258 | 4.6281 |
| (0.019, −0.039, 0.237) | 3.2786 | 3.2785 | 4.6447 | 4.6455 |
| (−0.047, −0.024, 0.298) | 3.2777 | 3.2777 | 4.7785 | 4.7665 |
| (0.038, −0.102, 0.338) | 3.2678 | 3.2683 | 4.9105 | 4.9016 |
| (−0.007, 0.257, −0.018) | 3.2870 | 3.2870 | 4.6869 | 4.6855 |
| (0.019, 0.211, −0.013) | 3.2890 | 3.2890 | 4.5977 | 4.5990 |
| (−0.047, 0.226, 0.048) | 3.2917 | 3.2916 | 4.6428 | 4.6455 |
| (0.038, 0.148, 0.088) | 3.2944 | 3.2944 | 4.5393 | 4.5400 |
| (−0.007, 0.257, 0.232) | 3.2940 | 3.2940 | 4.8967 | 4.8939 |
| (0.019, 0.211, 0.237) | 3.2941 | 3.2941 | 4.8252 | 4.8160 |
| (−0.047, 0.226, 0.298) | 3.2933 | 3.2933 | 4.9728 | 4.9982 |
| (0.038, 0.148, 0.338) | 3.2875 | 3.2870 | 4.9573 | 4.9966 |
| (0.159, 0.007, −0.018) | 3.2853 | 3.2853 | 4.5814 | 4.5814 |
| (0.185, −0.039, −0.013) | 3.2825 | 3.2825 | 4.6470 | 4.6491 |
| (0.12, −0.024, 0.048) | 3.2864 | 3.2864 | 4.5105 | 4.5112 |
| (0.205, −0.102, 0.088) | 3.2744 | 3.2744 | 4.7627 | 4.7685 |
| (0.159, 0.007, −0.268) | 3.2775 | 3.2776 | 4.8541 | 4.8574 |
| (0.185, −0.039, −0.263) | 3.2793 | 3.2790 | 4.9016 | 4.9016 |
| (0.12, −0.024, −0.202) | 3.2856 | 3.2855 | 4.6678 | 4.6671 |
| (0.205, −0.102, −0.162) | 3.2827 | 3.2823 | 4.8226 | 4.8009 |
| (0.159, −0.243, −0.268) | 3.2888 | 3.2888 | 5.0627 | 5.0713 |
| (0.185, −0.289, −0.263) | 3.2863 | 3.2866 | 5.1818 | 5.2032 |
| (0.12, −0.274, −0.202) | 3.2907 | 3.2908 | 4.9553 | 4.9600 |
| (0.205, −0.352, −0.162) | 3.2817 | 3.2822 | 5.2083 | 5.2289 |

Over all the bands, weighted by how near each level is to its edge, the root mean square miss is 0.7 meV. The series overshoots the calculated edges by 1 meV at most.

### Valleys and band edges

A valley is a minimum of a band's distance from the gap. Minima with a barrier of under 15 meV between them count as one valley, which is placed at a point of symmetry if it holds one, and its depth is that of its lowest point. These lie within 0.3 eV of their edge. Copies are those that symmetry makes, less any that are joined in that way, and more copies or bands hold more carriers at the same energy.

| Carriers | k | Depth (eV) | Copies | Bands |
| --- | --- | --- | --- | --- |
| holes | (0, 0, 0) | 0.000 | 1 | 1 |
| holes | (0, 0, 0.5) | 0.077 | 1 | 1 |
| holes | (0, 0, 0.5) | 0.143 | 1 | 1 |
| electrons | (0, 0, 0) | 0.000 | 1 | 1 |

The highest valence band is 0.04 eV wide among the calculated points, and the lowest conduction band 1.91 eV.

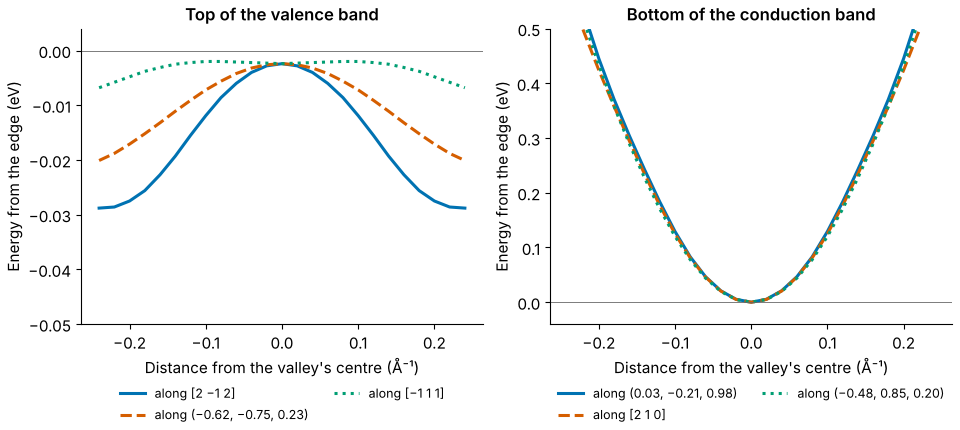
The interpolated bands of Zn3Ag2As2O9 (F2-2) near each edge, in r²SCAN, along the three principal axes of that side's conductivity. Thick lines are the band at the edge, and thin ones any of the next three that come into view. The two panels have their own scales.

The band at the holes' edge, in eV from that edge, through k = (0, 0, 0):

| Distance (Å⁻¹) | Along [2 −1 2] | Along (−0.62, −0.75, 0.23) | Along [−1 1 1] |
| --- | --- | --- | --- |
| −0.24 | −0.0288 | −0.0201 | −0.0068 |
| −0.22 | −0.0286 | −0.0188 | −0.0058 |
| −0.20 | −0.0275 | −0.0171 | −0.0048 |
| −0.18 | −0.0256 | −0.0152 | −0.0038 |
| −0.16 | −0.0227 | −0.0132 | −0.0031 |
| −0.14 | −0.0193 | −0.0111 | −0.0025 |
| −0.12 | −0.0155 | −0.0091 | −0.0022 |
| −0.10 | −0.0119 | −0.0072 | −0.0020 |
| −0.08 | −0.0086 | −0.0056 | −0.0020 |
| −0.06 | −0.0060 | −0.0042 | −0.0021 |
| −0.04 | −0.0040 | −0.0032 | −0.0022 |
| −0.02 | −0.0028 | −0.0026 | −0.0023 |
| 0.00 | −0.0024 | −0.0024 | −0.0024 |
| 0.02 | −0.0028 | −0.0026 | −0.0023 |
| 0.04 | −0.0040 | −0.0032 | −0.0022 |
| 0.06 | −0.0060 | −0.0042 | −0.0021 |
| 0.08 | −0.0086 | −0.0056 | −0.0020 |
| 0.10 | −0.0119 | −0.0072 | −0.0020 |
| 0.12 | −0.0155 | −0.0091 | −0.0022 |
| 0.14 | −0.0193 | −0.0111 | −0.0025 |
| 0.16 | −0.0227 | −0.0132 | −0.0031 |
| 0.18 | −0.0256 | −0.0152 | −0.0038 |
| 0.20 | −0.0275 | −0.0171 | −0.0048 |
| 0.22 | −0.0286 | −0.0188 | −0.0058 |
| 0.24 | −0.0288 | −0.0201 | −0.0068 |

Its rise is its mean move away from the gap at ±0.04 Å⁻¹, and a parabola has m/mₑ = 3.81 eV Å² × k² over that rise. These masses are the fitted series' at this one point, and the next section's average over all the warm carriers.

| Along | Rise (meV) | Mass (mₑ) |
| --- | --- | --- |
| [2 −1 2] | 1.60 | 3.8 |
| (−0.62, −0.75, 0.23) | 0.80 | 7.6 |
| [−1 1 1] | −0.20 | flat |

The band at the electrons' edge, in eV from that edge, through k = (0, 0, 0):

| Distance (Å⁻¹) | Along (0.03, −0.21, 0.98) | Along [2 1 0] | Along (−0.48, 0.85, 0.20) |
| --- | --- | --- | --- |
| −0.24 | 0.6258 | 0.5737 | 0.6052 |
| −0.22 | 0.5310 | 0.4954 | 0.5157 |
| −0.20 | 0.4453 | 0.4241 | 0.4331 |
| −0.18 | 0.3709 | 0.3580 | 0.3580 |
| −0.16 | 0.3045 | 0.2951 | 0.2897 |
| −0.14 | 0.2425 | 0.2343 | 0.2272 |
| −0.12 | 0.1834 | 0.1768 | 0.1705 |
| −0.10 | 0.1293 | 0.1250 | 0.1203 |
| −0.08 | 0.0829 | 0.0810 | 0.0777 |
| −0.06 | 0.0467 | 0.0460 | 0.0441 |
| −0.04 | 0.0210 | 0.0205 | 0.0198 |
| −0.02 | 0.0054 | 0.0051 | 0.0050 |
| 0.00 | 0.0000 | 0.0000 | 0.0000 |
| 0.02 | 0.0054 | 0.0051 | 0.0050 |
| 0.04 | 0.0210 | 0.0205 | 0.0198 |
| 0.06 | 0.0467 | 0.0460 | 0.0441 |
| 0.08 | 0.0829 | 0.0810 | 0.0777 |
| 0.10 | 0.1293 | 0.1250 | 0.1203 |
| 0.12 | 0.1834 | 0.1768 | 0.1705 |
| 0.14 | 0.2425 | 0.2343 | 0.2272 |
| 0.16 | 0.3045 | 0.2951 | 0.2897 |
| 0.18 | 0.3709 | 0.3580 | 0.3580 |
| 0.20 | 0.4453 | 0.4241 | 0.4331 |
| 0.22 | 0.5310 | 0.4954 | 0.5157 |
| 0.24 | 0.6258 | 0.5737 | 0.6052 |

Its rises and masses are found in the same way.

| Along | Rise (meV) | Mass (mₑ) |
| --- | --- | --- |
| (0.03, −0.21, 0.98) | 21.00 | 0.29 |
| [2 1 0] | 20.50 | 0.30 |
| (−0.48, 0.85, 0.20) | 19.80 | 0.31 |

### Effective masses

The mass that counts for conduction averages over every valley and band that the carriers occupy. With one time τ between collisions, σ = ne²τ/m, so the calculated σ/τ and n give the tensor 1/m without any knowledge of τ.

For holes at 300 K, BoltzTraP2 returned these densities and conductivities, with σ/τ in 10¹⁶ S/(m s):

| Fermi level into the band (eV) | Holes per cm³ | xx | xy | xz | yy | yz | zz |
| --- | --- | --- | --- | --- | --- | --- | --- |
| −0.300 | 1.04×10¹⁶ | 0.0006 | 0.0001 | 0.0002 | 0.0005 | −0.0002 | 0.0006 |
| −0.280 | 2.26×10¹⁶ | 0.0013 | 0.0001 | 0.0005 | 0.0011 | −0.0004 | 0.0014 |
| −0.260 | 4.89×10¹⁶ | 0.0028 | 0.0003 | 0.0010 | 0.0023 | −0.0008 | 0.0029 |
| −0.240 | 1.06×10¹⁷ | 0.0060 | 0.0007 | 0.0022 | 0.0050 | −0.0017 | 0.0064 |
| −0.220 | 2.30×10¹⁷ | 0.0131 | 0.0014 | 0.0047 | 0.0108 | −0.0037 | 0.0138 |
| −0.200 | 4.98×10¹⁷ | 0.0284 | 0.0031 | 0.0102 | 0.0234 | −0.0080 | 0.0299 |
| −0.180 | 1.08×10¹⁸ | 0.0615 | 0.0067 | 0.0220 | 0.0507 | −0.0174 | 0.0648 |
| −0.160 | 2.34×10¹⁸ | 0.1332 | 0.0144 | 0.0477 | 0.1098 | −0.0376 | 0.1403 |
| −0.140 | 5.06×10¹⁸ | 0.2881 | 0.0312 | 0.1031 | 0.2375 | −0.0813 | 0.3035 |
| −0.120 | 1.09×10¹⁹ | 0.6217 | 0.0673 | 0.2226 | 0.5122 | −0.1751 | 0.6549 |
| −0.100 | 2.36×10¹⁹ | 1.3341 | 0.1445 | 0.4782 | 1.0984 | −0.3747 | 1.4056 |
| −0.080 | 5.06×10¹⁹ | 2.8305 | 0.3072 | 1.0173 | 2.3268 | −0.7899 | 2.9824 |

Between those rows, the 1.0×10¹⁷ holes per cm³ of a net doping of 10¹⁷ have this σ/τ, in the same unit:

```
    0.005703     0.000617     0.002040
    0.000617     0.004702    -0.001610
    0.002040    -0.001610     0.006008
```

Dividing by ne²/mₑ = 0.2818, also in that unit, gives 1/m in 1/mₑ:

```
    0.02024     0.00219     0.00724
    0.00219     0.01669    -0.00571
    0.00724    -0.00571     0.02132
```

Its principal masses are over 30 along [2 −1 2], over 30 along (0.62, 0.75, −0.23) and over 30 along [−1 1 1]. The conductivity mass of grains side by side is their harmonic mean, 51.5 mₑ, which says only that the band is flat and its carriers are localised. The Fermi level lies 0.242 eV from the edge, inside the gap, where one parabolic band of free electrons would hold 2.20×10¹⁵ per cm³. The density-of-states mass is therefore (1.00×10¹⁷/2.20×10¹⁵)^(2/3) = 12.7 mₑ.

With four different tenths of the k-points left out of the fit, though never the two at the edges, the conductivity mass is 51.83, 52.96, 51.62 and 53.29. Its largest change, 1.8 mₑ, is taken as the error from the sampling.

For electrons at 300 K, BoltzTraP2 returned these densities and conductivities, with σ/τ in 10¹⁶ S/(m s):

| Fermi level into the band (eV) | Electrons per cm³ | xx | xy | xz | yy | yz | zz |
| --- | --- | --- | --- | --- | --- | --- | --- |
| −0.150 | 1.26×10¹⁶ | 0.1144 | 0.0018 | 0.0006 | 0.1123 | −0.0015 | 0.1188 |
| −0.130 | 2.73×10¹⁶ | 0.2476 | 0.0039 | 0.0012 | 0.2431 | −0.0033 | 0.2573 |
| −0.110 | 5.90×10¹⁶ | 0.5353 | 0.0085 | 0.0026 | 0.5255 | −0.0071 | 0.5562 |
| −0.090 | 1.27×10¹⁷ | 1.1536 | 0.0182 | 0.0057 | 1.1326 | −0.0154 | 1.1988 |
| −0.070 | 2.72×10¹⁷ | 2.4699 | 0.0390 | 0.0121 | 2.4251 | −0.0330 | 2.5670 |
| −0.050 | 5.76×10¹⁷ | 5.2180 | 0.0823 | 0.0255 | 5.1241 | −0.0701 | 5.4244 |
| −0.030 | 1.19×10¹⁸ | 10.7428 | 0.1693 | 0.0523 | 10.5520 | −0.1459 | 11.1723 |
| −0.010 | 2.34×10¹⁸ | 21.1426 | 0.3329 | 0.1020 | 20.7767 | −0.2932 | 22.0046 |
| +0.010 | 4.32×10¹⁸ | 38.9074 | 0.6133 | 0.1840 | 38.2618 | −0.5614 | 40.5419 |
| +0.030 | 7.37×10¹⁸ | 65.9340 | 1.0421 | 0.2987 | 64.8988 | −1.0162 | 68.8104 |
| +0.050 | 1.16×10¹⁹ | 102.7540 | 1.6206 | 0.4298 | 101.2260 | −1.7371 | 107.4070 |
| +0.070 | 1.69×10¹⁹ | 148.7300 | 2.3144 | 0.5477 | 146.5920 | −2.8071 | 155.6440 |
| +0.090 | 2.33×10¹⁹ | 202.7570 | 3.0695 | 0.6143 | 199.8290 | −4.2980 | 212.2490 |
| +0.110 | 3.06×10¹⁹ | 263.7490 | 3.8359 | 0.5988 | 259.7700 | −6.2499 | 275.9040 |
| +0.130 | 3.89×10¹⁹ | 330.7760 | 4.5855 | 0.4963 | 325.4460 | −8.6522 | 345.4900 |
| +0.150 | 4.80×10¹⁹ | 403.0740 | 5.2938 | 0.3156 | 396.1150 | −11.4477 | 420.1710 |

Between those rows, the 1.0×10¹⁷ electrons per cm³ of a net doping of 10¹⁷ have this σ/τ, in the same unit:

```
    0.9076     0.0143     0.0045
    0.0143     0.8911    -0.0121
    0.0045    -0.0121     0.9432
```

Dividing by ne²/mₑ = 0.2818, also in that unit, gives 1/m in 1/mₑ:

```
    3.221     0.051     0.016
    0.051     3.162    -0.043
    0.016    -0.043     3.347
```

Its principal masses are 0.30 along (0.04, −0.21, 0.98), 0.31 along [2 1 0] and 0.32 along (−0.48, 0.85, 0.20). The conductivity mass of grains side by side is their harmonic mean, 0.308 mₑ. The Fermi level lies 0.096 eV from the edge, inside the gap, where one parabolic band of free electrons would hold 6.01×10¹⁷ per cm³. The density-of-states mass is therefore (1.00×10¹⁷/6.01×10¹⁷)^(2/3) = 0.303 mₑ.

With four different tenths of the k-points left out of the fit, though never the two at the edges, the conductivity mass is 0.3101, 0.3088, 0.3081 and 0.3086. Its largest change, 0.0017 mₑ, is taken as the error from the sampling. BoltzTraP2's four fits and sums, for both carriers, took 35 s on 4 CPUs (AMD EPYC).

Hotter carriers reach further from the edge, where a band is no longer a parabola and other valleys begin:

| Carriers | T (K) | Lightest | Middle | Heaviest | Conductivity mass | Density-of-states mass |
| --- | --- | --- | --- | --- | --- | --- |
| holes | 300 | over 30 | over 30 | over 30 | over 30 | 12.7 |
| holes | 600 | over 30 | over 30 | over 30 | over 30 | 9.39 |
| holes | 900 | over 30 | over 30 | over 30 | over 30 | 7.75 |
| electrons | 300 | 0.298 | 0.308 | 0.320 | 0.308 | 0.303 |
| electrons | 600 | 0.311 | 0.324 | 0.336 | 0.323 | 0.310 |
| electrons | 900 | 0.323 | 0.341 | 0.351 | 0.338 | 0.317 |

### The undoped crystal

A band holds carriers as N = 2(m kT/2πħ²)^(3/2) levels at its edge would, with m the density-of-states mass above. Heat then excites nᵢ = √(N_c N_v) exp(−E_g/2kT) of each kind. The gap is 1.088 + 2.247 = 3.335 eV, with the correction from the dielectric-dependent hybrid of r²SCAN, and is kept at its value for atoms at rest. Hybrids differ in how much exact exchange they mix in, and so in the gap. In the calculation of this polymorph's optics, HSE06 widens it by 2.317 − 1.048 = 1.269 eV. That would multiply nᵢ at 300 K by exp((2.247 − 1.269) eV/2kT), which is about 1.6×10⁸, and shows how uncertain nᵢ is.

| T (K) | N_c (per cm³) | N_v (per cm³) | E_g/2kT | nᵢ (per cm³) | Fermi level above the valence top (eV) |
| --- | --- | --- | --- | --- | --- |
| 300 | 4.18×10¹⁸ | 1.14×10²¹ | 64.51 | 6.67×10⁻⁹ | 1.740 |
| 600 | 1.22×10¹⁹ | 2.04×10²¹ | 32.25 | 1.55×10⁶ | 1.800 |
| 900 | 2.33×10¹⁹ | 2.81×10²¹ | 21.50 | 1.17×10¹¹ | 1.854 |

### The Hall effect

With one kind of carrier alone, a Hall measurement gives n/r in place of the carriers' density n. With one time between collisions, the factor r is 1 for a single parabolic band, and departs from it where bands are warped or where light and heavy carriers conduct together. The sums were taken on a mesh of 63×49×49. For each carrier, S is the sum of v²(−∂f/∂E) along an axis, in 1/mₑ, and A is that of the slopes times the band's curvature in the plane of two axes, in 1/mₑ². For a field along axis 3, r₃ = A₁₂/(S₁S₂), and likewise for the others. None is given where the carriers would have to move along an axis with a mass over 3, since they would hop. A time that changes with energy would raise r. The fit and these sums took 14 s on 16 CPUs (AMD EPYC).

For electrons, axes 1, 2 and 3 lie along (0.03, −0.21, 0.98), [2 1 0] and (−0.47, 0.86, 0.20).

| T (K) | Per cm³ | S₁ | S₂ | S₃ | A₂₃ | A₁₃ | A₁₂ | r₁ | r₂ | r₃ |
| --- | --- | --- | --- | --- | --- | --- | --- | --- | --- | --- |
| 300 | 10¹⁷ | 3.352 | 3.242 | 3.119 | 10.11 | 10.46 | 10.87 | 1.00 | 1.00 | 1.00 |
| 300 | 10¹⁹ | 3.312 | 3.189 | 3.069 | 9.790 | 10.17 | 10.57 | 1.00 | 1.00 | 1.00 |
| 300 | 10²⁰ | 2.913 | 2.777 | 2.694 | 7.476 | 7.838 | 8.087 | 1.00 | 1.00 | 1.00 |
| 600 | 10¹⁷ | 3.217 | 3.087 | 2.977 | 9.214 | 9.602 | 9.960 | 1.00 | 1.00 | 1.00 |
| 600 | 10¹⁹ | 3.179 | 3.044 | 2.938 | 8.969 | 9.367 | 9.709 | 1.00 | 1.00 | 1.00 |
| 600 | 10²⁰ | 2.895 | 2.727 | 2.670 | 7.277 | 7.723 | 7.890 | 1.00 | 1.00 | 1.00 |
| 900 | 10¹⁷ | 3.089 | 2.935 | 2.849 | 8.405 | 8.840 | 9.110 | 1.01 | 1.00 | 1.00 |
| 900 | 10¹⁹ | 3.061 | 2.902 | 2.822 | 8.229 | 8.672 | 8.925 | 1.00 | 1.00 | 1.00 |
| 900 | 10²⁰ | 2.873 | 2.666 | 2.636 | 7.033 | 7.581 | 7.660 | 1.00 | 1.00 | 1.00 |

### Limits

A mass's error bar is its largest change when a tenth of the k-points is left out of the fit. That covers the sampling alone, and not the functional or the model. Spin–orbit coupling is left out of F2-2, though heavy elements make up much of a band edge in the run that relaxed the cell, so that side's mass is uncertain. No Boltzmann mobility is given for holes. The holes' conductivity mass is over 3 electron masses, so they would go only about an atomic spacing between collisions, and band transport doesn't describe them. No Boltzmann mobility is given for electrons. It would need the static permittivity and the elastic constants of this cell from DFT. Whether the crystal can be doped is a question for its defects.

## Thermoelectric transport in Zn3Ag2As2O9 (F2-2)

The bands are VASP's, in r²SCAN, with a Hubbard U where the polymorph has one.

The values are those of state F2-2, which stands for the polymorph. The bands, and any rates of scattering, are those of the calculation of the carriers.

### From the bands alone

The Seebeck coefficient S is the mean entropy that a carrier takes with it, over its charge. It depends on how the time between collisions changes with energy, and not on its size, so with few carriers, all of one kind, the bands nearly settle it. Rigid bands are filled to each doping. Two simple models show how much it hangs on the scattering: one time for all carriers, and a rate in proportion to the density of states, as sound waves give. σ/τ is the conductivity for each second of that one time. A mean S is tr(σS)/tr σ, in which each direction counts by its conductivity, so off-diagonal terms can put it outside the three entries shown. The second model's rate can turn the sign of S, which is that model's doing and no prediction. Where heat excites about as many carriers as the doping gives, electrons and holes cancel in S, which then hangs on the gap and on the ratio of their times.

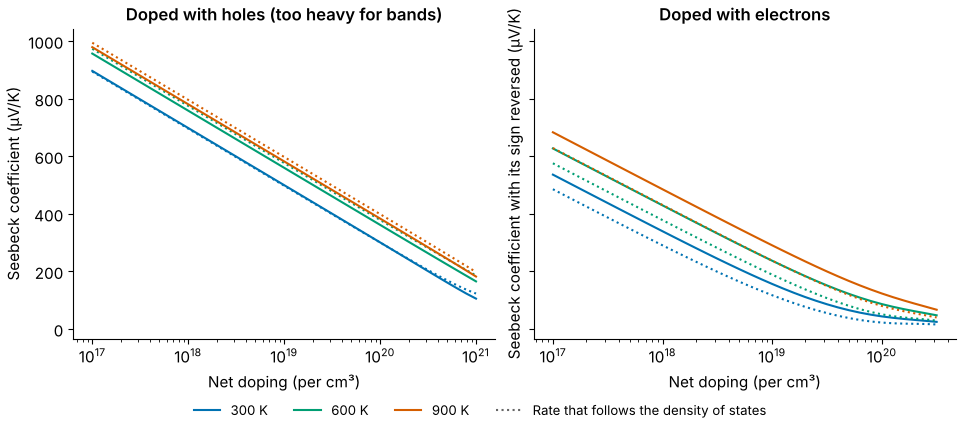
The Seebeck coefficient of Zn3Ag2As2O9 (F2-2) from its bands alone, for grains side by side. Solid lines give every carrier the same time between collisions, and dotted ones a rate of scattering in proportion to the density of states. Where the carriers are too heavy for bands, the values are only formal.

With holes, which are too heavy for band transport, so that these are formal values, BoltzTraP2's sums give the following, with S in μV/K:

| T (K) | Net doping per cm³ | Fermi level into the band (eV) | S xx | S yy | S zz | Mean S | Mean S in the second model | σ/τ (S/(m s)) |
| --- | --- | --- | --- | --- | --- | --- | --- | --- |
| 300 | 10¹⁷ | −0.242 | +898 | +889 | +903 | +897 | +895 | 5.47×10¹³ |
| 300 | 3×10¹⁷ | −0.213 | +803 | +794 | +808 | +802 | +800 | 1.64×10¹⁴ |
| 300 | 10¹⁸ | −0.182 | +699 | +690 | +704 | +699 | +696 | 5.47×10¹⁴ |
| 300 | 3×10¹⁸ | −0.154 | +605 | +596 | +610 | +604 | +602 | 1.64×10¹⁵ |
| 300 | 10¹⁹ | −0.122 | +501 | +492 | +506 | +500 | +498 | 5.45×10¹⁵ |
| 300 | 3×10¹⁹ | −0.094 | +406 | +397 | +411 | +405 | +404 | 1.62×10¹⁶ |
| 300 | 10²⁰ | −0.062 | +302 | +292 | +307 | +301 | +301 | 5.26×10¹⁶ |
| 300 | 3×10²⁰ | −0.031 | +207 | +195 | +212 | +206 | +209 | 1.46×10¹⁷ |
| 300 | 10²¹ | +0.009 | +108 | +87 | +111 | +106 | +123 | 3.66×10¹⁷ |
| 600 | 10¹⁷ | −0.513 | +969 | +956 | +951 | +957 | +974 | 3.36×10¹³ |
| 600 | 3×10¹⁷ | −0.456 | +874 | +861 | +857 | +862 | +879 | 1.01×10¹⁴ |
| 600 | 10¹⁸ | −0.394 | +771 | +757 | +753 | +759 | +775 | 3.36×10¹⁴ |
| 600 | 3×10¹⁸ | −0.337 | +676 | +663 | +658 | +664 | +681 | 1.01×10¹⁵ |
| 600 | 10¹⁹ | −0.275 | +572 | +559 | +555 | +560 | +577 | 3.35×10¹⁵ |
| 600 | 3×10¹⁹ | −0.218 | +478 | +464 | +460 | +466 | +482 | 1.00×10¹⁶ |
| 600 | 10²⁰ | −0.155 | +374 | +361 | +356 | +362 | +379 | 3.30×10¹⁶ |
| 600 | 3×10²⁰ | −0.095 | +281 | +267 | +261 | +268 | +286 | 9.57×10¹⁶ |
| 600 | 10²¹ | −0.021 | +182 | +168 | +155 | +166 | +186 | 2.87×10¹⁷ |
| 900 | 10¹⁷ | −0.795 | +994 | +985 | +970 | +979 | +995 | 2.60×10¹³ |
| 900 | 3×10¹⁷ | −0.709 | +899 | +890 | +876 | +885 | +900 | 7.80×10¹³ |
| 900 | 10¹⁸ | −0.616 | +795 | +786 | +772 | +781 | +796 | 2.60×10¹⁴ |
| 900 | 3×10¹⁸ | −0.531 | +701 | +692 | +677 | +686 | +702 | 7.79×10¹⁴ |
| 900 | 10¹⁹ | −0.437 | +597 | +588 | +573 | +583 | +598 | 2.60×10¹⁵ |
| 900 | 3×10¹⁹ | −0.352 | +502 | +493 | +479 | +488 | +503 | 7.77×10¹⁵ |
| 900 | 10²⁰ | −0.257 | +398 | +390 | +375 | +384 | +399 | 2.57×10¹⁶ |
| 900 | 3×10²⁰ | −0.169 | +303 | +295 | +279 | +289 | +304 | 7.54×10¹⁶ |
| 900 | 10²¹ | −0.063 | +198 | +191 | +171 | +182 | +198 | 2.33×10¹⁷ |

With four different tenths of the k-points left out of the fit, the mean S at 300 K and 10¹⁹ holes per cm³ is +500.1, +499.5, +499.8 and +500.4.

With electrons, BoltzTraP2's sums give the following, with S in μV/K:

| T (K) | Net doping per cm³ | Fermi level into the band (eV) | S xx | S yy | S zz | Mean S | Mean S in the second model | σ/τ (S/(m s)) |
| --- | --- | --- | --- | --- | --- | --- | --- | --- |
| 300 | 10¹⁷ | −0.096 | −536 | −537 | −537 | −537 | −486 | 9.14×10¹⁵ |
| 300 | 3×10¹⁷ | −0.067 | −442 | −442 | −443 | −442 | −392 | 2.74×10¹⁶ |
| 300 | 10¹⁸ | −0.035 | −339 | −340 | −340 | −340 | −291 | 9.12×10¹⁶ |
| 300 | 3×10¹⁸ | −0.002 | −248 | −249 | −249 | −249 | −203 | 2.73×10¹⁷ |
| 300 | 10¹⁹ | +0.043 | −156 | −157 | −157 | −157 | −118 | 8.99×10¹⁷ |
| 300 | 3×10¹⁹ | +0.108 | −89 | −89 | −89 | −89 | −58 | 2.61×10¹⁸ |
| 300 | 10²⁰ | +0.240 | −43 | −44 | −44 | −44 | −22 | 7.88×10¹⁸ |
| 300 | 3×10²⁰ | +0.466 | −23 | −26 | −28 | −26 | −16 | 2.19×10¹⁹ |
| 600 | 10¹⁷ | −0.248 | −627 | −628 | −628 | −628 | −576 | 8.72×10¹⁵ |
| 600 | 3×10¹⁷ | −0.191 | −532 | −533 | −533 | −533 | −481 | 2.62×10¹⁶ |
| 600 | 10¹⁸ | −0.128 | −429 | −430 | −430 | −430 | −378 | 8.71×10¹⁶ |
| 600 | 3×10¹⁸ | −0.068 | −336 | −337 | −337 | −336 | −286 | 2.61×10¹⁷ |
| 600 | 10¹⁹ | +0.004 | −237 | −238 | −238 | −237 | −189 | 8.61×10¹⁷ |
| 600 | 3×10¹⁹ | +0.087 | −154 | −155 | −156 | −155 | −111 | 2.52×10¹⁸ |
| 600 | 10²⁰ | +0.230 | −84 | −88 | −89 | −87 | −51 | 7.79×10¹⁸ |
| 600 | 3×10²⁰ | +0.461 | −46 | −50 | −52 | −49 | −30 | 2.19×10¹⁹ |
| 900 | 10¹⁷ | −0.423 | −682 | −684 | −685 | −684 | −629 | 8.34×10¹⁵ |
| 900 | 3×10¹⁷ | −0.337 | −587 | −590 | −590 | −589 | −534 | 2.50×10¹⁶ |
| 900 | 10¹⁸ | −0.243 | −484 | −486 | −487 | −486 | −431 | 8.33×10¹⁶ |
| 900 | 3×10¹⁸ | −0.156 | −390 | −392 | −393 | −392 | −337 | 2.49×10¹⁷ |
| 900 | 10¹⁹ | −0.055 | −289 | −292 | −292 | −291 | −238 | 8.25×10¹⁷ |
| 900 | 3×10¹⁹ | +0.052 | −201 | −205 | −206 | −204 | −153 | 2.43×10¹⁸ |
| 900 | 10²⁰ | +0.212 | −120 | −125 | −126 | −124 | −80 | 7.68×10¹⁸ |
| 900 | 3×10²⁰ | +0.453 | −69 | −68 | −71 | −70 | −42 | 2.17×10¹⁹ |

With four different tenths of the k-points left out of the fit, the mean S at 300 K and 10¹⁹ electrons per cm³ is −157.1, −156.7, −156.2 and −156.7.

### Limits

The error bar on a Seebeck coefficient from the bands alone is its largest change when a tenth of the k-points is left out of the fit. That covers the sampling alone, and not the functional or the model. Spin–orbit coupling is left out of F2-2, though heavy elements make up much of a band edge in the run that relaxed the cell, so that side's mass is uncertain. No power factor is given for holes. The holes' conductivity mass is over 3 electron masses, so they would go only about an atomic spacing between collisions, and band transport doesn't describe them. No power factor is given for electrons. It would need the static permittivity and the elastic constants of this cell from DFT. The holes are so heavy that they may hop, and the Seebeck coefficient of a band then doesn't apply. The bands are taken as rigid, and as they are at 0 K. Whether the crystal can be doped so far, or survives these temperatures, isn't decided here.
